# Simulated properties of SiMo3H22, polymorph S104

The nominal charges in SiMo3H22 are Si +4, Mo +6 and H -1. A structure search gave the polymorphs and their orderings their names. “The learned potential” is the interatomic potential of that search. These logs supplement a report on the compound, whose other calculations supply the inputs that aren't derived here.

S104, an ordered state, as relaxed in r²SCAN+rVV10 with no U, in fractional coordinates:
P1; a 4.913, b 4.914, c 27.526, α 87.1, β 87.3, γ 61.4
Si 0.121 0.292 0.398
Si 0.621 0.791 0.398
Mo 0.483 0.156 0.323
Mo 0.785 0.458 0.323
Mo 0.125 0.796 0.377
Mo 0.260 0.927 0.473
Mo 0.958 0.625 0.473
Mo 0.618 0.287 0.419
H 0.850 0.468 0.084
H 0.478 0.167 0.130
H 0.120 0.792 0.217
H 0.200 0.884 0.210
H 0.905 0.580 0.075
H 0.550 0.204 0.150
H 0.636 0.272 0.800
H 0.915 0.505 0.722
H 0.210 0.921 0.767
H 0.255 0.981 0.636
H 0.648 0.206 0.674
H 0.866 0.600 0.624
H 0.934 0.646 0.722
H 0.541 0.203 0.791
H 0.312 0.889 0.745
H 0.529 0.281 0.693
H 0.244 0.838 0.633
H 0.967 0.548 0.601
H 0.611 0.310 0.579
H 0.570 0.185 0.576
H 0.956 0.572 0.970
H 0.284 0.810 0.057
H 0.537 0.156 0.023
H 0.853 0.553 0.953
H 0.154 0.931 0.043
H 0.584 0.275 0.015
H 0.959 0.506 0.847
H 0.605 0.180 0.918
H 0.319 0.917 0.873
H 0.554 0.297 0.897
H 0.179 0.896 0.874
H 0.880 0.632 0.828
H 0.338 0.604 0.320
H 0.931 0.011 0.320
H 0.141 0.316 0.283
H 0.101 0.766 0.522
H 0.812 0.072 0.477
H 0.809 0.493 0.198
H 0.103 0.267 0.513
H 0.602 0.767 0.513
H 0.405 0.479 0.477
H 0.861 0.530 0.174
H 0.641 0.317 0.274
H 0.640 0.816 0.283
Mo has 2 or 5 H at 1.85–1.96 Å; H–H contacts of 0.74 Å; Mo–Mo contacts of 2.55–2.77 Å.
By those neighbours, no two Si share an anion; the Mo polyhedra share corners and faces with one another and form sheets. All the bonds between cations and anions together form isolated groups and sheets.

A calculation below may use another cell or other axes, or relax the structure again.

## Charges and bonding of SiMo3H22 in polymorph S104

It is one ordered structure, in space group P1.

Bader's analysis divides space at the surfaces across which the electron density has no gradient, so that each nucleus has a basin. The basins were found in the density of all electrons, rebuilt from the projector-augmented waves, with the weights of Yu and Trinkle in critic2. The smooth valence density was then added up in them, since a grid can't resolve the cusps at the nuclei.

The cell has 52 atoms, and these vectors in Å, which fix the axes x, y and z and all fractional coordinates: a₁ = (4.9134, 0.0206, -0.0095); a₂ = (2.3321, 4.3256, -0.0135); a₃ = (1.3379, 0.9665, 27.4770). The density is that of r²SCAN+rVV10 in VASP at 600 eV, on an 8×8×2 mesh of k-points, and is tabulated on a grid of 72×72×400 points.

```
       N       E                     dE             d eps       ncg     rms          rms(c)
DAV:   1    -0.327514257807E+03   -0.32751E+03   -0.49778E+00 19696   0.119E+01    0.535E+00
DAV:   2    -0.330605889935E+03   -0.30916E+01   -0.31227E+01 25128   0.175E+01    0.104E+01
DAV:   3    -0.326862939493E+03    0.37430E+01   -0.17249E+01 26048   0.116E+01    0.391E+00
DAV:   4    -0.326833390605E+03    0.29549E-01   -0.19435E+00 24964   0.514E+00    0.167E+00
DAV:   5    -0.326889133233E+03   -0.55743E-01   -0.44602E-01 24832   0.233E+00    0.124E+00
DAV:   6    -0.326881899918E+03    0.72333E-02   -0.20689E-01 25404   0.202E+00    0.899E-01
DAV:   7    -0.326868281592E+03    0.13618E-01   -0.40888E-02 24600   0.128E+00    0.317E-01
DAV:   8    -0.326869589892E+03   -0.13083E-02   -0.90597E-03 23104   0.380E-01    0.145E-01
DAV:   9    -0.326869408034E+03    0.18186E-03   -0.20577E-03 23208   0.198E-01    0.532E-02
DAV:  10    -0.326869449757E+03   -0.41723E-04   -0.15865E-04 24576   0.725E-02    0.281E-02
DAV:  11    -0.326869453565E+03   -0.38072E-05   -0.51265E-05 14264   0.615E-02
   1 F= -.32686945E+03 E0= -.32684361E+03  d E =-.516821E-01
```

This is critic2's table, with the atoms in order of atomic number. Volumes are in bohr³, each of 0.14818 Å³. The last column has the valence electrons in each basin, and the columns cp, ncp and mult, which label the sites, aren't used. Nor are Pop and Lap, the sums of the whole density and its Laplacian, which the cusps spoil.

```
* Integrated atomic properties
# Integrable properties 1 to 4
# Id   cp   ncp   Name  Z   mult     Volume            Pop             Lap          electrons
  1    1    1      H    1   --   7.84639380E+01  1.01203373E+00  3.41674606E-02  1.01203477E+00
  2    2    2      H    1   --   9.24875191E+01  1.00966394E+00  2.18454893E-02  1.00955119E+00
  3    3    3      H    1   --   7.49791257E+01  1.00572327E+00 -3.89592820E-03  1.00562828E+00
  4    4    4      H    1   --   8.11132773E+01  1.00085129E+00  5.42139618E-03  1.00075150E+00
  5    5    5      H    1   --   7.84818822E+01  9.87750570E-01 -2.59406951E-03  9.87624581E-01
  6    6    6      H    1   --   9.24530653E+01  9.89239462E-01 -7.14914285E-02  9.88995530E-01
  7    7    7      H    1   --   7.48033171E+01  9.92527780E-01  6.25956297E-03  9.92473332E-01
  8    8    8      H    1   --   7.47518338E+01  9.99983267E-01  3.47077049E-02  9.99930938E-01
  9    9    9      H    1   --   7.60547713E+01  9.93680457E-01  1.59283464E-02  9.93623373E-01
  10   10   10     H    1   --   7.53082272E+01  1.00337135E+00 -3.42543548E-02  1.00337108E+00
  11   11   11     H    1   --   7.31641999E+01  9.98170894E-01 -2.34933241E-02  9.98113949E-01
  12   12   12     H    1   --   6.93005503E+01  9.83298911E-01 -7.45865868E-02  9.83254729E-01
  13   13   13     H    1   --   7.45754955E+01  1.00043478E+00  1.96289664E-02  1.00038520E+00
  14   14   14     H    1   --   7.52706107E+01  1.00723220E+00  6.84744625E-03  1.00726065E+00
  15   15   15     H    1   --   7.62982801E+01  1.00567417E+00  2.59586561E-02  1.00565774E+00
  16   16   16     H    1   --   7.54243838E+01  1.00180547E+00 -3.46155669E-03  1.00178130E+00
  17   17   17     H    1   --   7.43382339E+01  9.97447736E-01  3.39732324E-02  9.97409138E-01
  18   18   18     H    1   --   6.56499128E+01  1.02081166E+00 -4.74860242E-01  1.02087971E+00
  19   19   19     H    1   --   6.57514621E+01  1.00341990E+00  5.65543727E-02  1.00345728E+00
  20   20   20     H    1   --   6.40514541E+01  1.00468937E+00  1.19600892E-01  1.00470648E+00
  21   21   21     H    1   --   9.53400395E+01  1.00324775E+00 -5.49844776E-03  1.00329729E+00
  22   22   22     H    1   --   8.62969534E+01  9.88790624E-01 -5.90212757E-03  9.88700127E-01
  23   23   23     H    1   --   8.07415824E+01  1.00320443E+00 -1.94617927E-02  1.00325132E+00
  24   24   24     H    1   --   9.60072097E+01  9.95763539E-01  9.93165466E-03  9.95785462E-01
  25   25   25     H    1   --   8.90522020E+01  1.01126292E+00  3.84782110E-03  1.01131094E+00
  26   26   26     H    1   --   7.95496369E+01  9.97044394E-01 -2.50568485E-02  9.97019278E-01
  27   27   27     H    1   --   7.62212513E+01  9.88780996E-01 -1.88898693E-02  9.88736307E-01
  28   28   28     H    1   --   8.57629596E+01  1.00854252E+00  1.50213745E-02  1.00863044E+00
  29   29   29     H    1   --   8.24368237E+01  1.00069952E+00 -1.06098799E-03  1.00069041E+00
  30   30   30     H    1   --   7.66618461E+01  9.91998417E-01 -1.92315011E-03  9.91963932E-01
  31   31   31     H    1   --   8.30950625E+01  1.00013872E+00 -2.29480853E-03  1.00016779E+00
  32   32   32     H    1   --   7.67914597E+01  1.01090120E+00  5.34622523E-03  1.01095794E+00
  33   33   33     H    1   --   3.64625442E+01  1.35438353E+00 -9.46397343E-01  1.35444081E+00
  34   34   34     H    1   --   3.64671455E+01  1.35430051E+00 -4.67446267E-01  1.35433936E+00
  35   35   35     H    1   --   6.29696848E+01  1.40354987E+00  9.61111293E-03  1.40367821E+00
  36   36   36     H    1   --   5.81383227E+01  1.29299590E+00  3.80489867E-01  1.29302993E+00
  37   37   37     H    1   --   3.58875851E+01  1.35395814E+00 -1.55573640E+00  1.35395896E+00
  38   38   38     H    1   --   6.84909195E+01  1.00625965E+00 -6.33224118E-03  1.00610633E+00
  39   39   39     H    1   --   6.09740788E+01  1.40403437E+00 -4.83842295E-02  1.40408230E+00
  40   40   40     H    1   --   6.09217613E+01  1.40451366E+00 -5.84911370E-02  1.40456205E+00
  41   41   41     H    1   --   3.59497741E+01  1.35417413E+00 -1.52353832E+00  1.35417534E+00
  42   42   42     H    1   --   7.97156665E+01  9.99730763E-01 -3.29636628E-02  9.99642117E-01
  43   43   43     H    1   --   6.12468822E+01  1.29509285E+00  4.58723748E-02  1.29523400E+00
  44   44   44     H    1   --   6.30915227E+01  1.40348605E+00 -1.85177327E-02  1.40361400E+00
  45   45   45     Si   14  --   8.48253822E+01  1.44659666E+01  4.89309648E+00  4.43249264E+00
  46   46   46     Si   14  --   8.48235141E+01  1.44843874E+01  6.08047637E+00  4.43256400E+00
  47   47   47     Mo   42  --   9.91211791E+01  4.03985556E+01  2.70749140E+00  1.31050945E+01
  48   48   48     Mo   42  --   9.76158607E+01  3.95680816E+01 -9.41229787E-01  1.31150880E+01
  49   49   49     Mo   42  --   9.46055495E+01  4.06543661E+01 -6.69400232E+00  1.35248969E+01
  50   50   50     Mo   42  --   9.84455307E+01  3.95505287E+01 -2.97572464E+00  1.31066115E+01
  51   51   51     Mo   42  --   9.75954154E+01  4.32754564E+01  6.13147104E+00  1.31133910E+01
  52   52   52     Mo   42  --   9.46068458E+01  4.01015998E+01 -4.62605962E+00  1.35255961E+01
------------------------------------------------------------------------------------------------
  Sum                            3.93263373E+03  3.20143607E+02  2.58193467E-12  1.36000000E+02
```

critic2 took 5.6 s, reading the grids included, with 16 threads (Intel(R) Xeon(R) Processor).

The basins hold 136.000 of the cell's 136 valence electrons, and fill 582.76 of its 582.76 Å³. An atom's charge is the valence count that the calculation gives it, less the electrons N in its basin. Its radius is that of a sphere of the basin's volume.

| Site | Atoms | Fractional position | Valence | N | Charge (e) | Volume (Å³) | Radius (Å) |
| --- | --- | --- | --- | --- | --- | --- | --- |
| Si1 | 1 | 0.121 0.292 0.398 | 4 | 4.433 | -0.433 | 12.57 | 1.44 |
| Si2 | 1 | 0.621 0.791 0.398 | 4 | 4.433 | -0.433 | 12.57 | 1.44 |
| Mo1 | 1 | 0.483 0.156 0.323 | 14 | 13.105 | +0.895 | 14.69 | 1.52 |
| Mo2 | 1 | 0.785 0.458 0.323 | 14 | 13.115 | +0.885 | 14.47 | 1.51 |
| Mo3 | 1 | 0.125 0.796 0.377 | 14 | 13.525 | +0.475 | 14.02 | 1.50 |
| Mo4 | 1 | 0.260 0.927 0.473 | 14 | 13.107 | +0.893 | 14.59 | 1.52 |
| Mo5 | 1 | 0.958 0.625 0.473 | 14 | 13.113 | +0.887 | 14.46 | 1.51 |
| Mo6 | 1 | 0.618 0.287 0.419 | 14 | 13.526 | +0.474 | 14.02 | 1.50 |
| H1 | 1 | 0.850 0.468 0.084 | 1 | 1.012 | -0.012 | 11.63 | 1.41 |
| H2 | 1 | 0.478 0.167 0.130 | 1 | 1.010 | -0.010 | 13.71 | 1.48 |
| H3 | 1 | 0.120 0.792 0.217 | 1 | 1.006 | -0.006 | 11.11 | 1.38 |
| H4 | 1 | 0.200 0.884 0.210 | 1 | 1.001 | -0.001 | 12.02 | 1.42 |
| H5 | 1 | 0.905 0.580 0.075 | 1 | 0.988 | +0.012 | 11.63 | 1.41 |
| H6 | 1 | 0.550 0.204 0.150 | 1 | 0.989 | +0.011 | 13.70 | 1.48 |
| H7 | 1 | 0.636 0.272 0.800 | 1 | 0.993 | +0.007 | 11.08 | 1.38 |
| H8 | 1 | 0.915 0.505 0.722 | 1 | 1.000 | 0.000 | 11.08 | 1.38 |
| H9 | 1 | 0.210 0.921 0.767 | 1 | 0.994 | +0.006 | 11.27 | 1.39 |
| H10 | 1 | 0.255 0.981 0.636 | 1 | 1.003 | -0.003 | 11.16 | 1.39 |
| H11 | 1 | 0.648 0.206 0.674 | 1 | 0.998 | +0.002 | 10.84 | 1.37 |
| H12 | 1 | 0.866 0.600 0.624 | 1 | 0.983 | +0.017 | 10.27 | 1.35 |
| H13 | 1 | 0.934 0.646 0.722 | 1 | 1.000 | 0.000 | 11.05 | 1.38 |
| H14 | 1 | 0.541 0.203 0.791 | 1 | 1.007 | -0.007 | 11.15 | 1.39 |
| H15 | 1 | 0.312 0.889 0.745 | 1 | 1.006 | -0.006 | 11.31 | 1.39 |
| H16 | 1 | 0.529 0.281 0.693 | 1 | 1.002 | -0.002 | 11.18 | 1.39 |
| H17 | 1 | 0.244 0.838 0.633 | 1 | 0.997 | +0.003 | 11.02 | 1.38 |
| H18 | 1 | 0.967 0.548 0.601 | 1 | 1.021 | -0.021 | 9.73 | 1.32 |
| H19 | 1 | 0.611 0.310 0.579 | 1 | 1.004 | -0.004 | 9.74 | 1.32 |
| H20 | 1 | 0.570 0.185 0.576 | 1 | 1.005 | -0.005 | 9.49 | 1.31 |
| H21 | 1 | 0.956 0.572 0.970 | 1 | 1.003 | -0.003 | 14.13 | 1.50 |
| H22 | 1 | 0.284 0.810 0.057 | 1 | 0.989 | +0.011 | 12.79 | 1.45 |
| H23 | 1 | 0.537 0.156 0.023 | 1 | 1.003 | -0.003 | 11.96 | 1.42 |
| H24 | 1 | 0.853 0.553 0.953 | 1 | 0.996 | +0.004 | 14.23 | 1.50 |
| H25 | 1 | 0.154 0.931 0.043 | 1 | 1.011 | -0.011 | 13.20 | 1.47 |
| H26 | 1 | 0.584 0.275 0.015 | 1 | 0.997 | +0.003 | 11.79 | 1.41 |
| H27 | 1 | 0.959 0.506 0.847 | 1 | 0.989 | +0.011 | 11.29 | 1.39 |
| H28 | 1 | 0.605 0.180 0.918 | 1 | 1.009 | -0.009 | 12.71 | 1.45 |
| H29 | 1 | 0.319 0.917 0.873 | 1 | 1.001 | -0.001 | 12.22 | 1.43 |
| H30 | 1 | 0.554 0.297 0.897 | 1 | 0.992 | +0.008 | 11.36 | 1.39 |
| H31 | 1 | 0.179 0.896 0.874 | 1 | 1.000 | 0.000 | 12.31 | 1.43 |
| H32 | 1 | 0.880 0.632 0.828 | 1 | 1.011 | -0.011 | 11.38 | 1.40 |
| H33 | 1 | 0.338 0.604 0.320 | 1 | 1.354 | -0.354 | 5.40 | 1.09 |
| H34 | 1 | 0.931 0.011 0.320 | 1 | 1.354 | -0.354 | 5.40 | 1.09 |
| H35 | 1 | 0.141 0.316 0.283 | 1 | 1.404 | -0.404 | 9.33 | 1.31 |
| H36 | 1 | 0.101 0.766 0.522 | 1 | 1.293 | -0.293 | 8.62 | 1.27 |
| H37 | 1 | 0.812 0.072 0.477 | 1 | 1.354 | -0.354 | 5.32 | 1.08 |
| H38 | 1 | 0.809 0.493 0.198 | 1 | 1.006 | -0.006 | 10.15 | 1.34 |
| H39 | 1 | 0.103 0.267 0.513 | 1 | 1.404 | -0.404 | 9.04 | 1.29 |
| H40 | 1 | 0.602 0.767 0.513 | 1 | 1.405 | -0.405 | 9.03 | 1.29 |
| H41 | 1 | 0.405 0.479 0.477 | 1 | 1.354 | -0.354 | 5.33 | 1.08 |
| H42 | 1 | 0.861 0.530 0.174 | 1 | 1.000 | 0.000 | 11.81 | 1.41 |
| H43 | 1 | 0.641 0.317 0.274 | 1 | 1.295 | -0.295 | 9.08 | 1.29 |
| H44 | 1 | 0.640 0.816 0.283 | 1 | 1.404 | -0.404 | 9.35 | 1.31 |

For an error bar the charges were found again in r²SCAN with lighter settings: 500 eV, a 5×6×1 mesh, a grid of 60×60×324 points and no rVV10.

```
* Integrated atomic properties
# Integrable properties 1 to 4
# Id   cp   ncp   Name  Z   mult     Volume            Pop             Lap          electrons
  1    1    1      H    1   --   7.84857573E+01  1.01009810E+00  2.30194593E-02  1.01002205E+00
  2    2    2      H    1   --   9.32596452E+01  1.01619163E+00  1.68568581E-02  1.01604519E+00
  3    3    3      H    1   --   7.42771725E+01  9.96597407E-01 -1.06133625E-01  9.96401520E-01
  4    4    4      H    1   --   8.17831934E+01  1.00930386E+00  4.21231918E-02  1.00913502E+00
  5    5    5      H    1   --   7.82968134E+01  9.89824969E-01 -4.17991371E-03  9.89718596E-01
  6    6    6      H    1   --   9.17669093E+01  9.82969152E-01 -4.67447072E-02  9.82635184E-01
  7    7    7      H    1   --   7.50776958E+01  9.97724072E-01  2.75683526E-02  9.97693149E-01
  8    8    8      H    1   --   7.47075316E+01  9.99293508E-01 -1.74781215E-02  9.99208962E-01
  9    9    9      H    1   --   7.59628026E+01  9.88398726E-01  7.00332902E-03  9.88323119E-01
  10   10   10     H    1   --   7.52895020E+01  1.00509510E+00  1.77861863E-02  1.00507716E+00
  11   11   11     H    1   --   7.28123095E+01  9.93700325E-01 -1.66171635E-02  9.93595883E-01
  12   12   12     H    1   --   6.96017545E+01  9.90356658E-01  3.91861952E-02  9.90262972E-01
  13   13   13     H    1   --   7.45268627E+01  1.00099407E+00 -4.63980561E-02  1.00089422E+00
  14   14   14     H    1   --   7.49865043E+01  1.00193997E+00 -2.54671389E-02  1.00194636E+00
  15   15   15     H    1   --   7.68100614E+01  1.01169459E+00 -4.39150760E-03  1.01171460E+00
  16   16   16     H    1   --   7.55300236E+01  1.00583142E+00  9.31712481E-04  1.00583181E+00
  17   17   17     H    1   --   7.41471698E+01  9.95324042E-01  7.60458452E-02  9.95249987E-01
  18   18   18     H    1   --   6.52727510E+01  1.01358679E+00 -9.33372471E-02  1.01354163E+00
  19   19   19     H    1   --   6.54274255E+01  9.97813303E-01  5.45683945E-02  9.97847669E-01
  20   20   20     H    1   --   6.41670904E+01  1.00935179E+00  1.15432327E-01  1.00941421E+00
  21   21   21     H    1   --   9.48729063E+01  9.96592315E-01  2.95489830E-02  9.96655975E-01
  22   22   22     H    1   --   8.57430054E+01  9.78713531E-01 -1.06343050E-02  9.78596476E-01
  23   23   23     H    1   --   7.93525803E+01  9.85255162E-01 -1.88040786E-02  9.85233385E-01
  24   24   24     H    1   --   9.59885869E+01  1.00235373E+00  2.51528507E-02  1.00241429E+00
  25   25   25     H    1   --   9.01021884E+01  1.02140671E+00 -5.08465873E-03  1.02148968E+00
  26   26   26     H    1   --   8.06747008E+01  1.01483668E+00 -1.42919847E-02  1.01492749E+00
  27   27   27     H    1   --   7.58844619E+01  9.84296113E-01 -1.30847624E-02  9.84233025E-01
  28   28   28     H    1   --   8.60831646E+01  1.01513609E+00 -4.99703735E-03  1.01527326E+00
  29   29   29     H    1   --   8.24620322E+01  9.99162744E-01 -7.50177001E-03  9.99138366E-01
  30   30   30     H    1   --   7.62639337E+01  9.85447134E-01 -2.61286401E-02  9.85364611E-01
  31   31   31     H    1   --   8.32371531E+01  1.00131495E+00 -6.79213437E-03  1.00135219E+00
  32   32   32     H    1   --   7.72611211E+01  1.01567042E+00 -7.22927379E-03  1.01574440E+00
  33   33   33     H    1   --   3.64130477E+01  1.35113328E+00  6.70572308E-01  1.35117799E+00
  34   34   34     H    1   --   3.64092163E+01  1.35084387E+00  1.53880702E-01  1.35088867E+00
  35   35   35     H    1   --   6.28031953E+01  1.40077926E+00 -1.38182863E-02  1.40078394E+00
  36   36   36     H    1   --   5.76726031E+01  1.28740763E+00 -9.18877096E-02  1.28740030E+00
  37   37   37     H    1   --   3.58221682E+01  1.35052620E+00  8.81170557E-01  1.35052287E+00
  38   38   38     H    1   --   6.78224027E+01  9.96616578E-01  1.87358271E-01  9.96326688E-01
  39   39   39     H    1   --   6.08103073E+01  1.40107024E+00 -3.55333601E-02  1.40111082E+00
  40   40   40     H    1   --   6.08549343E+01  1.40200014E+00  3.85677857E-02  1.40204246E+00
  41   41   41     H    1   --   3.58709770E+01  1.35070119E+00  9.13620079E-01  1.35069875E+00
  42   42   42     H    1   --   7.99830104E+01  1.00863440E+00 -3.89735589E-02  1.00855906E+00
  43   43   43     H    1   --   6.08096086E+01  1.28948556E+00 -2.80641275E-01  1.28950635E+00
  44   44   44     H    1   --   6.29070089E+01  1.40045657E+00 -3.15295860E-02  1.40045847E+00
  45   45   45     Si   14  --   8.42274758E+01  1.43896329E+01 -1.03254202E+01  4.40830903E+00
  46   46   46     Si   14  --   8.42251299E+01  1.43723706E+01 -6.43150862E+00  4.40836277E+00
  47   47   47     Mo   42  --   9.99689785E+01  3.95018335E+01 -7.67195023E-01  1.31207757E+01
  48   48   48     Mo   42  --   9.81873437E+01  3.93920867E+01  5.46104900E-01  1.31269128E+01
  49   49   49     Mo   42  --   9.51604896E+01  4.02266519E+01  3.47561037E+00  1.35420475E+01
  50   50   50     Mo   42  --   9.91659206E+01  3.93033021E+01  3.82039476E-01  1.31187512E+01
  51   51   51     Mo   42  --   9.82630228E+01  3.93325656E+01 -1.84705213E+00  1.31284021E+01
  52   52   52     Mo   42  --   9.51420806E+01  4.34751214E+01  1.26147077E+01  1.35419802E+01
------------------------------------------------------------------------------------------------
  Sum                            3.93263373E+03  3.17599495E+02  2.77644574E-12  1.36000000E+02
```

critic2 took 3.8 s, reading the grids included, with 16 threads (Intel(R) Xeon(R) Processor).

The error bar is the size of the change in each element's mean. It covers the settings, but neither the functional nor the choice of how to divide space.

| Element | First run (e) | Lighter settings (e) | ± |
| --- | --- | --- | --- |
| Si | -0.433 | -0.408 | 0.024 |
| Mo | +0.752 | +0.737 | 0.015 |
| H | -0.083 | -0.082 | 0.001 |

Hirshfeld's rule divides space otherwise. It shares the density at each point among the atoms in proportion to their free, neutral densities, and usually gives smaller charges. Here it was applied to the smooth valence density of the first run.

```
* Integrated atomic properties
# Integrable properties 1 to 4
# Id   cp   ncp   Name  Z   mult     Volume            Pop             Lap          electrons
  1    1    1      H    1   --   7.94081561E+01  9.99229697E-01 -4.95672381E-03  9.99172406E-01
  2    2    2      H    1   --   9.11405915E+01  9.99722379E-01 -3.33042832E-03  9.99566825E-01
  3    3    3      H    1   --   7.47550887E+01  1.00555501E+00 -4.11197174E-03  1.00545433E+00
  4    4    4      H    1   --   8.04655212E+01  1.00283556E+00 -4.60325198E-03  1.00274000E+00
  5    5    5      H    1   --   7.95892720E+01  9.99301686E-01  1.01529951E-03  9.99231300E-01
  6    6    6      H    1   --   9.13004310E+01  9.98772214E-01  7.43872793E-04  9.98590425E-01
  7    7    7      H    1   --   7.52228030E+01  1.00002759E+00 -6.88589881E-04  1.00001355E+00
  8    8    8      H    1   --   7.49035695E+01  1.00037331E+00  1.30289738E-03  1.00032223E+00
  9    9    9      H    1   --   7.62996106E+01  9.99288118E-01 -2.27769738E-03  9.99262191E-01
  10   10   10     H    1   --   7.44530166E+01  1.00067645E+00 -1.34621975E-03  1.00066381E+00
  11   11   11     H    1   --   7.34366012E+01  1.00024538E+00  1.32560477E-03  1.00020500E+00
  12   12   12     H    1   --   6.99260888E+01  9.98502673E-01  1.92074119E-04  9.98521024E-01
  13   13   13     H    1   --   7.47401791E+01  1.00061272E+00  5.31803767E-04  1.00056505E+00
  14   14   14     H    1   --   7.50380946E+01  9.99893186E-01  7.56652649E-04  9.99881040E-01
  15   15   15     H    1   --   7.61380036E+01  9.99066812E-01 -9.86106071E-04  9.99020706E-01
  16   16   16     H    1   --   7.48105725E+01  1.00029795E+00 -3.24212012E-04  1.00026347E+00
  17   17   17     H    1   --   7.39549607E+01  1.00082842E+00  1.20335630E-03  1.00080402E+00
  18   18   18     H    1   --   6.58363380E+01  1.00557381E+00 -8.86894368E-03  1.00556553E+00
  19   19   19     H    1   --   6.54334532E+01  1.00347890E+00 -5.78165395E-03  1.00349279E+00
  20   20   20     H    1   --   6.45990697E+01  1.00496985E+00 -9.60087513E-03  1.00497266E+00
  21   21   21     H    1   --   9.43388564E+01  9.98750564E-01 -9.26741834E-04  9.98773310E-01
  22   22   22     H    1   --   8.61080295E+01  9.99216210E-01 -2.33113214E-03  9.99188869E-01
  23   23   23     H    1   --   8.12258424E+01  9.99888973E-01  2.70626331E-03  9.99906884E-01
  24   24   24     H    1   --   9.39719970E+01  9.99039441E-01 -2.20067280E-03  9.99083848E-01
  25   25   25     H    1   --   8.68549460E+01  9.99309062E-01 -2.49944060E-03  9.99290223E-01
  26   26   26     H    1   --   8.12478722E+01  1.00021486E+00 -3.44429809E-03  1.00021663E+00
  27   27   27     H    1   --   7.67869014E+01  9.99501376E-01 -9.79601376E-04  9.99515075E-01
  28   28   28     H    1   --   8.56407978E+01  1.00033607E+00  6.23322032E-04  1.00037504E+00
  29   29   29     H    1   --   8.17505138E+01  1.00143752E+00  1.24358762E-03  1.00143062E+00
  30   30   30     H    1   --   7.91854146E+01  1.00117492E+00  2.63498368E-03  1.00119097E+00
  31   31   31     H    1   --   8.29000795E+01  1.00081632E+00  3.38341741E-03  1.00084179E+00
  32   32   32     H    1   --   7.62090368E+01  9.99583254E-01 -1.32564232E-03  9.99581286E-01
  33   33   33     H    1   --   2.70297098E+01  1.09587249E+00  3.38552839E-01  1.09162092E+00
  34   34   34     H    1   --   2.70418291E+01  1.09586141E+00  3.38259692E-01  1.09159206E+00
  35   35   35     H    1   --   4.19553979E+01  1.11016032E+00  1.68221870E-01  1.10684653E+00
  36   36   36     H    1   --   4.23777412E+01  1.06902094E+00  2.38430580E-01  1.06566347E+00
  37   37   37     H    1   --   2.66733173E+01  1.09582084E+00  3.37898230E-01  1.09152039E+00
  38   38   38     H    1   --   7.12539890E+01  1.00918983E+00 -5.78635147E-03  1.00905656E+00
  39   39   39     H    1   --   4.07985556E+01  1.11017999E+00  1.64601143E-01  1.10681292E+00
  40   40   40     H    1   --   4.07673083E+01  1.11015566E+00  1.64201381E-01  1.10678829E+00
  41   41   41     H    1   --   2.66987837E+01  1.09590584E+00  3.37770480E-01  1.09160643E+00
  42   42   42     H    1   --   7.98338721E+01  9.99997000E-01  4.99131472E-03  9.99886258E-01
  43   43   43     H    1   --   4.39384443E+01  1.06943099E+00  2.37364161E-01  1.06615877E+00
  44   44   44     H    1   --   4.20074108E+01  1.11018098E+00  1.67683684E-01  1.10686872E+00
  45   45   45     Si   14  --   7.88516484E+01  1.42430268E+01  1.04143291E+00  4.26351494E+00
  46   46   46     Si   14  --   7.88492608E+01  1.42613992E+01  1.04131800E+00  4.26353999E+00
  47   47   47     Mo   42  --   1.36309591E+02  4.10154853E+01 -7.31873413E-01  1.37162646E+01
  48   48   48     Mo   42  --   1.32442640E+02  4.01736821E+01 -7.45852662E-01  1.37152423E+01
  49   49   49     Mo   42  --   1.06741785E+02  4.09822763E+01 -7.96101620E-01  1.38289087E+01
  50   50   50     Mo   42  --   1.33614180E+02  4.01653425E+01 -7.60730994E-01  1.37159919E+01
  51   51   51     Mo   42  --   1.31226226E+02  4.38833921E+01 -6.95407911E-01  1.37155600E+01
  52   52   52     Mo   42  --   1.06550333E+02  4.04287058E+01 -8.02052265E-01  1.38288534E+01
------------------------------------------------------------------------------------------------
  Sum                            3.93263373E+03  3.20143607E+02 -7.83600962E-10  1.36000000E+02
```

critic2 took 12.0 s, reading the grids included, with 16 threads (Intel(R) Xeon(R) Processor).

| Element | Valence | Mean N | Hirshfeld charge (e) | Bader charge (e) |
| --- | --- | --- | --- | --- |
| Si | 4 | 4.263 | -0.263 | -0.433 |
| Mo | 14 | 13.753 | +0.247 | +0.752 |
| H | 1 | 1.022 | -0.022 | -0.083 |

The nominal charges are oxidation states that were assumed with the composition, and not calculated, so they need not be this structure's. Against them the mean Bader charges are Si -0.43 for +4 (the opposite sign), Mo +0.75 for +6 (13%) and H -0.08 for -1 (8%).

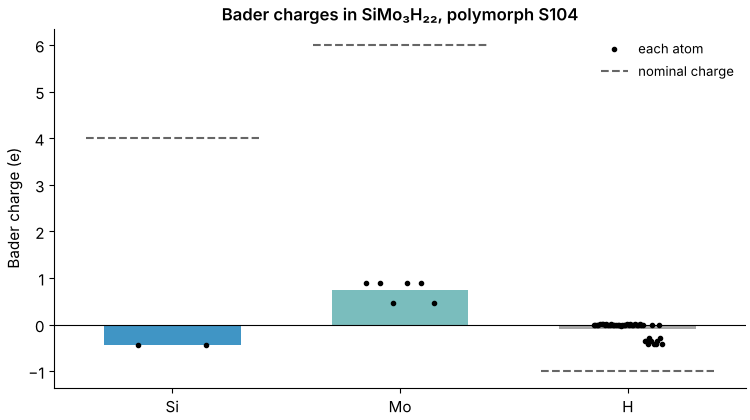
The Bader charge of each atom (dots) and each element's mean (bars), with the assumed nominal charges (dashed).

Neighbours are pairs with no third atom in the sphere that they span, and within 1.2 times either atom's nearest distance, with each distance scaled by the two covalent radii. A contact with under a fifth of the density of the densest one between the same elements is left out, as is one whose line dips twice. Along each pair's straight line the density of all electrons was interpolated, and its least value found. That lies close to the bond critical point of an unbent bond. It is low where closed shells touch, and higher where electrons are shared. Its place divides the distance into two radii.

| Pair | Distance (Å) | In the cell | Least density (e/Å³) | First radius (Å) | Second radius (Å) |
| --- | --- | --- | --- | --- | --- |
| H1–H5 | 0.743 | 1 | 1.850 | 0.37 | 0.37 |
| H22–H25 | 0.743 | 1 | 1.851 | 0.37 | 0.37 |
| H23–H26 | 0.743 | 1 | 1.851 | 0.37 | 0.37 |
| H28–H30 | 0.743 | 1 | 1.851 | 0.37 | 0.37 |
| H29–H31 | 0.743 | 1 | 1.850 | 0.37 | 0.37 |
| H2–H6 | 0.744 | 1 | 1.843 | 0.37 | 0.37 |
| H3–H4 | 0.744 | 1 | 1.843 | 0.37 | 0.37 |
| H10–H17 | 0.744 | 1 | 1.843 | 0.37 | 0.37 |
| H11–H16 | 0.744 | 1 | 1.847 | 0.37 | 0.37 |
| H13–H8 | 0.744 | 1 | 1.849 | 0.37 | 0.37 |
| H14–H7 | 0.744 | 1 | 1.848 | 0.37 | 0.37 |
| H15–H9 | 0.744 | 1 | 1.848 | 0.37 | 0.37 |
| H21–H24 | 0.744 | 1 | 1.846 | 0.37 | 0.37 |
| H27–H32 | 0.744 | 1 | 1.849 | 0.37 | 0.37 |
| H38–H42 | 0.744 | 1 | 1.846 | 0.37 | 0.37 |
| H12–H18 | 0.745 | 1 | 1.843 | 0.37 | 0.37 |
| H19–H20 | 0.745 | 1 | 1.842 | 0.37 | 0.37 |
| Mo1–H43 | 1.849 | 1 | 0.580 | 1.16 | 0.68 |
| Mo4–H36 | 1.850 | 1 | 0.580 | 1.17 | 0.68 |
| Mo5–H36 | 1.855 | 1 | 0.575 | 1.17 | 0.69 |
| Mo2–H43 | 1.856 | 1 | 0.572 | 1.17 | 0.69 |
| Mo1–H44 | 1.860 | 1 | 0.559 | 1.17 | 0.69 |
| Mo1–H35 | 1.860 | 1 | 0.559 | 1.17 | 0.69 |
| Mo4–H40 | 1.861 | 1 | 0.559 | 1.17 | 0.69 |
| Mo4–H39 | 1.861 | 1 | 0.558 | 1.17 | 0.69 |
| Mo2–H44 | 1.863 | 1 | 0.556 | 1.17 | 0.69 |
| Mo2–H35 | 1.863 | 1 | 0.556 | 1.17 | 0.69 |
| Mo5–H39 | 1.863 | 1 | 0.556 | 1.17 | 0.69 |
| Mo5–H40 | 1.863 | 1 | 0.556 | 1.17 | 0.69 |
| Mo3–H34 | 1.871 | 1 | 0.534 | 1.20 | 0.67 |
| Mo3–H33 | 1.871 | 1 | 0.534 | 1.20 | 0.67 |
| Mo6–H41 | 1.871 | 1 | 0.534 | 1.20 | 0.67 |
| Mo6–H37 | 1.871 | 1 | 0.535 | 1.20 | 0.67 |
| Mo1–H33 | 1.961 | 1 | 0.449 | 1.22 | 0.75 |
| Mo4–H41 | 1.961 | 1 | 0.449 | 1.22 | 0.75 |
| Mo1–H34 | 1.962 | 1 | 0.449 | 1.22 | 0.75 |
| Mo4–H37 | 1.962 | 1 | 0.449 | 1.22 | 0.75 |
| Mo2–H33 | 1.963 | 1 | 0.448 | 1.22 | 0.75 |
| Mo2–H34 | 1.963 | 1 | 0.448 | 1.22 | 0.75 |
| Mo5–H37 | 1.963 | 1 | 0.448 | 1.22 | 0.75 |
| Mo5–H41 | 1.963 | 1 | 0.448 | 1.22 | 0.75 |
| Si1–Mo6 | 2.526 | 2 | 0.428 | 1.19 | 1.34 |
| Si1–Mo3 | 2.526 | 2 | 0.428 | 1.19 | 1.34 |
| Si2–Mo3 | 2.526 | 2 | 0.428 | 1.19 | 1.34 |
| Si2–Mo6 | 2.526 | 2 | 0.428 | 1.19 | 1.34 |
| Si1–Mo2 | 2.554 | 1 | 0.415 | 1.17 | 1.38 |
| Si1–Mo5 | 2.554 | 1 | 0.415 | 1.17 | 1.38 |
| Si2–Mo2 | 2.554 | 1 | 0.415 | 1.17 | 1.38 |
| Si2–Mo5 | 2.554 | 1 | 0.415 | 1.17 | 1.38 |
| Si1–Mo1 | 2.555 | 1 | 0.414 | 1.18 | 1.38 |
| Si1–Mo4 | 2.555 | 1 | 0.414 | 1.18 | 1.38 |
| Si2–Mo1 | 2.555 | 1 | 0.414 | 1.18 | 1.38 |
| Si2–Mo4 | 2.555 | 1 | 0.414 | 1.18 | 1.38 |
| Si1–Si2 | 2.509 | 1 | 0.392 | 1.25 | 1.25 |
| Si1–Si2 | 2.510 | 1 | 0.392 | 1.25 | 1.25 |
| Mo1–Mo2 | 2.550 | 1 | 0.584 | 1.27 | 1.27 |
| Mo4–Mo5 | 2.551 | 1 | 0.584 | 1.28 | 1.28 |
| Mo3–Mo6 | 2.770 | 2 | 0.393 | 1.39 | 1.39 |
| Mo1–Mo6 | 2.937 | 1 | 0.315 | 1.50 | 1.44 |
| Mo2–Mo6 | 2.938 | 1 | 0.315 | 1.50 | 1.44 |
| Mo3–Mo4 | 2.938 | 1 | 0.315 | 1.44 | 1.50 |
| Mo3–Mo5 | 2.939 | 1 | 0.314 | 1.44 | 1.50 |
| Mo2–Mo3 | 3.297 | 1 | 0.202 | 1.62 | 1.68 |
| Mo5–Mo6 | 3.297 | 1 | 0.202 | 1.62 | 1.68 |
| Mo4–Mo6 | 3.298 | 1 | 0.202 | 1.62 | 1.68 |
| Mo1–Mo3 | 3.299 | 1 | 0.202 | 1.62 | 1.68 |

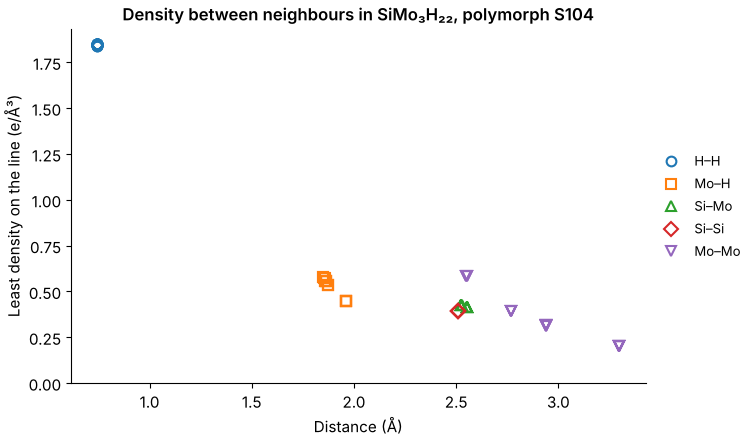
The least electron density on the straight line between each pair of neighbours, against their distance.

This is the density in e/Å³ along the densest contact of each pair of elements, against the share of the way from the first atom to the second.

| Share | H–H, 0.74 Å | Mo–H, 1.85 Å | Si–Mo, 2.53 Å | Si–Si, 2.51 Å | Mo–Mo, 2.55 Å |
| --- | --- | --- | --- | --- | --- |
| 0.15 | 2.39 | 55.3 | 7.71 | 7.93 | 12.9 |
| 0.20 | 2.23 | 14.5 | 1.87 | 1.91 | 6.66 |
| 0.25 | 2.1 | 7.78 | 0.721 | 0.698 | 3.92 |
| 0.30 | 2 | 5.35 | 0.52 | 0.481 | 2.14 |
| 0.35 | 1.93 | 3.48 | 0.474 | 0.436 | 1.22 |
| 0.40 | 1.89 | 2.15 | 0.446 | 0.412 | 0.798 |
| 0.45 | 1.86 | 1.35 | 0.429 | 0.398 | 0.628 |
| 0.50 | 1.85 | 0.902 | 0.436 | 0.392 | 0.584 |
| 0.55 | 1.86 | 0.679 | 0.496 | 0.398 | 0.628 |
| 0.60 | 1.89 | 0.592 | 0.676 | 0.412 | 0.798 |
| 0.65 | 1.93 | 0.585 | 1.12 | 0.436 | 1.22 |
| 0.70 | 2 | 0.637 | 2.09 | 0.481 | 2.14 |
| 0.75 | 2.1 | 0.745 | 3.96 | 0.698 | 3.93 |
| 0.80 | 2.23 | 0.913 | 6.76 | 1.91 | 6.66 |
| 0.85 | 2.4 | 1.15 | 13.4 | 7.93 | 12.9 |

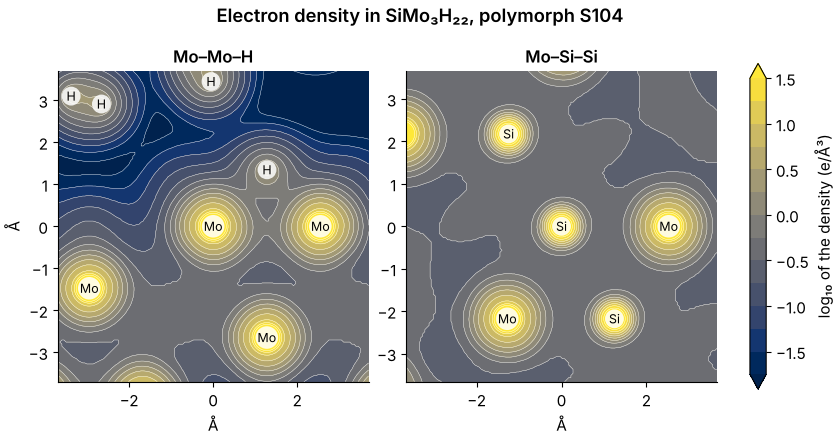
The density of all electrons in planes through Mo–Mo–H and Mo–Si–Si, with contours a quarter of a decade apart. Atoms within 0.35 Å of a plane are labelled.

The electron localisation function, ELF, is near 1 where electrons pair, 0.5 in a uniform gas, and near 0 between closed shells. It was found from the smooth valence orbitals on a grid of 30×30×168 points, so it is only qualitative near a nucleus, and means nothing inside the cores. These are its values along the same lines.

| Share | H–H | Mo–H | Si–Mo | Si–Si | Mo–Mo |
| --- | --- | --- | --- | --- | --- |
| 0.25 | 1.00 | 0.77 | 0.48 | 0.37 | 0.78 |
| 0.30 | 1.00 | 0.77 | 0.59 | 0.49 | 0.66 |
| 0.35 | 1.00 | 0.71 | 0.63 | 0.56 | 0.49 |
| 0.40 | 1.00 | 0.58 | 0.60 | 0.58 | 0.40 |
| 0.45 | 1.00 | 0.41 | 0.49 | 0.58 | 0.40 |
| 0.50 | 1.00 | 0.27 | 0.34 | 0.58 | 0.42 |
| 0.55 | 1.00 | 0.23 | 0.25 | 0.58 | 0.40 |
| 0.60 | 1.00 | 0.31 | 0.27 | 0.58 | 0.40 |
| 0.65 | 1.00 | 0.49 | 0.41 | 0.56 | 0.50 |
| 0.70 | 1.00 | 0.73 | 0.63 | 0.49 | 0.66 |
| 0.75 | 1.00 | 0.91 | 0.77 | 0.37 | 0.78 |

| Pair | Mean ELF where the density is least |
| --- | --- |
| H–H | 1.00 |
| Mo–H | 0.37 |
| Si–Mo | 0.45 |
| Si–Si | 0.58 |
| Mo–Mo | 0.38 |

Only the outer shell of Si counts in this ELF, which raises it beside that element even where a bond is ionic. A high value there doesn't show covalent bonding.

Its maxima above 0.6 that lie over 0.45 Å from every nucleus mark bonding pairs, lone pairs, or the closed outer shell of an anion or a cation. One this close to a heavy atom can lie inside its core. In a void with almost no density the function is unreliable. Those over 0.5 Å beyond the nearest atom's covalent radius aren't listed. This is the highest beside each site.

| Nearest site | ELF | Fractional position | Distance (Å) | Next nearest | Its distance (Å) |
| --- | --- | --- | --- | --- | --- |
| H26 | 1.00 | 0.667 0.133 0.012 | 0.63 | H23 | 0.66 |
| H16 | 1.00 | 0.633 0.300 0.690 | 0.57 | H11 | 0.65 |
| H28 | 1.00 | 0.633 0.300 0.917 | 0.66 | H30 | 0.67 |
| H11 | 1.00 | 0.633 0.333 0.673 | 0.60 | H16 | 0.86 |
| H7 | 1.00 | 0.633 0.333 0.786 | 0.48 | H14 | 0.95 |
| H23 | 1.00 | 0.667 0.133 0.018 | 0.60 | H26 | 0.62 |
| H14 | 1.00 | 0.667 0.133 0.792 | 0.54 | H7 | 0.67 |
| H30 | 1.00 | 0.633 0.267 0.911 | 0.51 | H28 | 0.53 |
| H6 | 1.00 | 0.667 0.200 0.143 | 0.59 | H2 | 1.09 |
| H19 | 1.00 | 0.667 0.200 0.577 | 0.48 | H20 | 0.52 |
| H20 | 1.00 | 0.633 0.167 0.589 | 0.48 | H19 | 0.71 |
| H2 | 1.00 | 0.633 0.133 0.119 | 0.75 | H6 | 0.93 |
| H1 | 1.00 | 0.800 0.567 0.071 | 0.53 | H5 | 0.56 |
| H24 | 1.00 | 0.800 0.533 0.970 | 0.56 | H21 | 0.87 |
| H32 | 1.00 | 0.800 0.567 0.833 | 0.62 | H27 | 0.79 |
| H27 | 1.00 | 0.800 0.567 0.851 | 0.70 | H32 | 0.86 |
| H42 | 1.00 | 0.800 0.500 0.167 | 0.45 | H38 | 0.86 |
| H5 | 1.00 | 0.800 0.633 0.089 | 0.59 | H1 | 0.75 |
| H21 | 1.00 | 0.800 0.633 0.976 | 0.69 | H24 | 0.74 |
| H13 | 1.00 | 0.800 0.667 0.720 | 0.62 | H8 | 0.72 |

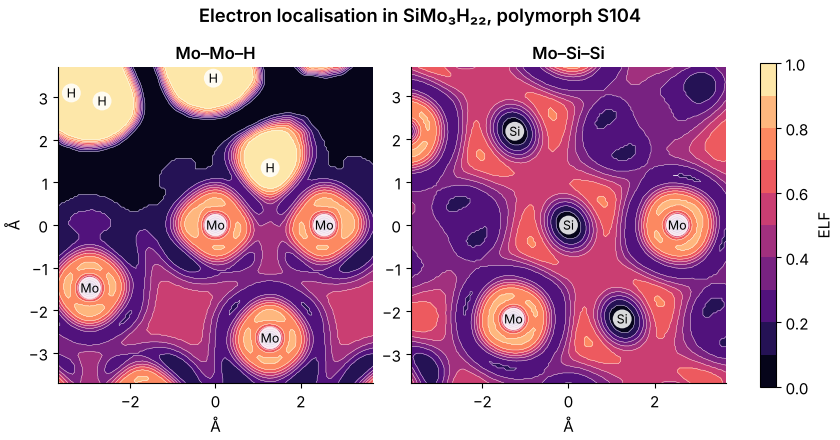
The electron localisation function of the valence electrons in planes through Mo–Mo–H and Mo–Si–Si. Atoms within 0.35 Å of a plane are labelled, and values inside their cores mean nothing. Any specks or ragged edges where the density is low are numerical noise.

VASP averages an electron's electrostatic energy in the smooth density over a small sphere round each nucleus. Between atoms of one element, a lower energy tends to bind the core electrons more tightly. It isn't a core level, which also feels exchange and correlation, and the true shape of the atom's own shells inside its sphere. So calculated core levels can split by more or less. These are VASP's values in eV, with the atoms in order of atomic number.

```
 average (electrostatic) potential at core
       1 -36.4215       2 -36.3157       3 -36.2545       4 -36.2457       5 -36.4186
       6 -36.3123       7 -36.3463       8 -36.3199       9 -36.3510      10 -36.3260
      11 -36.3261      12 -36.3716      13 -36.3212      14 -36.3461      15 -36.3507
      16 -36.3253      17 -36.3245      18 -36.3858      19 -36.3205      20 -36.3241
      21 -36.3669      22 -36.4320      23 -36.4124      24 -36.3698      25 -36.4326
      26 -36.4158      27 -36.3656      28 -36.3273      29 -36.3250      30 -36.3295
      31 -36.3225      32 -36.3650      33 -37.3247      34 -37.3245      35 -36.3310
      36 -36.7960      37 -37.3236      38 -36.3168      39 -36.3267      40 -36.3315
      41 -37.3231      42 -36.2989      43 -36.8051      44 -36.3287      45 -92.5298
      46 -92.5297      47-113.8309      48-113.8427      49-113.2831      50-113.8381
      51-113.8373      52-113.2844
```

| Site | Energy at the core (eV) | Below the element's mean (eV) | Madelung potential of the Bader charges (V) | Of the nominal charges (V) |
| --- | --- | --- | --- | --- |
| Si1 | -92.530 | 0.00 | +13.45 | +630.65 |
| Si2 | -92.530 | 0.00 | +13.45 | +630.65 |
| Mo1 | -113.831 | +0.18 | -3.72 | +482.76 |
| Mo2 | -113.843 | +0.19 | -3.63 | +482.62 |
| Mo3 | -113.283 | -0.37 | +3.67 | +594.64 |
| Mo4 | -113.838 | +0.19 | -3.74 | +467.36 |
| Mo5 | -113.837 | +0.18 | -3.68 | +467.29 |
| Mo6 | -113.284 | -0.37 | +3.67 | +590.27 |
| H1 | -36.422 | -0.03 | -2.01 | -236.80 |
| H2 | -36.316 | -0.14 | -2.04 | -124.31 |
| H3 | -36.255 | -0.20 | -1.97 | +146.28 |
| H4 | -36.246 | -0.21 | – | +122.65 |
| H5 | -36.419 | -0.04 | -2.49 | -255.49 |
| H6 | -36.312 | -0.14 | -2.45 | -68.84 |
| H7 | -36.346 | -0.11 | -2.38 | -409.08 |
| H8 | -36.320 | -0.13 | – | -295.00 |
| H9 | -36.351 | -0.10 | -2.37 | -369.36 |
| H10 | -36.326 | -0.13 | -2.23 | -81.45 |
| H11 | -36.326 | -0.13 | -2.31 | -185.55 |
| H12 | -36.372 | -0.08 | -2.67 | -42.68 |
| H13 | -36.321 | -0.13 | – | -294.96 |
| H14 | -36.346 | -0.11 | -2.10 | -399.92 |
| H15 | -36.351 | -0.10 | -2.15 | -335.22 |
| H16 | -36.325 | -0.13 | -2.24 | -232.98 |
| H17 | -36.325 | -0.13 | -2.35 | -69.86 |
| H18 | -36.386 | -0.07 | -1.94 | +31.45 |
| H19 | -36.321 | -0.13 | -2.10 | +110.51 |
| H20 | -36.324 | -0.13 | -2.05 | +123.07 |
| H21 | -36.367 | -0.09 | -2.17 | -408.67 |
| H22 | -36.432 | -0.02 | -2.47 | -289.24 |
| H23 | -36.412 | -0.04 | -2.20 | -346.28 |
| H24 | -36.370 | -0.08 | -2.31 | -422.73 |
| H25 | -36.433 | -0.02 | -2.03 | -314.39 |
| H26 | -36.416 | -0.04 | -2.32 | -357.69 |
| H27 | -36.366 | -0.09 | -2.44 | -442.32 |
| H28 | -36.327 | -0.13 | -2.07 | -443.27 |
| H29 | -36.325 | -0.13 | – | -449.26 |
| H30 | -36.330 | -0.13 | -2.39 | -449.16 |
| H31 | -36.322 | -0.13 | – | -449.32 |
| H32 | -36.365 | -0.09 | -2.01 | -432.24 |
| H33 | -37.325 | +0.87 | +9.52 | +546.72 |
| H34 | -37.325 | +0.87 | +9.51 | +546.69 |
| H35 | -36.331 | -0.12 | +6.85 | +419.20 |
| H36 | -36.796 | +0.34 | +4.82 | +359.01 |
| H37 | -37.324 | +0.87 | +9.48 | +530.67 |
| H38 | -36.317 | -0.14 | -2.18 | +79.43 |
| H39 | -36.327 | -0.13 | +6.79 | +395.76 |
| H40 | -36.331 | -0.12 | +6.80 | +395.64 |
| H41 | -37.323 | +0.87 | +9.48 | +530.70 |
| H42 | -36.299 | -0.16 | – | +1.45 |
| H43 | -36.805 | +0.35 | +4.90 | +384.09 |
| H44 | -36.329 | -0.13 | +6.85 | +419.24 |

The Madelung potentials are Ewald sums over point charges at the other nuclei. A higher one binds electrons more tightly, but it leaves out the atom's own charge and the shapes of its neighbours, so it need not follow small shifts. Their energy, E = ½ Σ qV, is -0.47 eV per atom with the Bader charges and 255.95 with the nominal ones.

## Powder patterns and thermal motion of polymorph S104

DFT here is VASP in r²SCAN+rVV10.

The phonons here are calculated in the learned interatomic potential that was used for the structure search.

A powder pattern is how a laboratory would recognise the phase. The lines' places follow from the cell by Bragg's law, λ = 2d sin θ, and their strengths from the structure factor F = Σ f·exp(−2π² g·U·g)·exp(2πi g·r), summed over the atoms. Here g is the reciprocal vector of length 1/d, r an atom's place, U its tensor of mean square displacements, and f its scattering strength. For X-rays f starts at the atomic number and falls with sin θ/λ, and for neutrons it's a fixed length, which doesn't grow with the atomic number. Both come from standard tables for neutral, natural atoms. The wavelength is set to λ = 1.5406 Å (copper Kα₁) throughout.

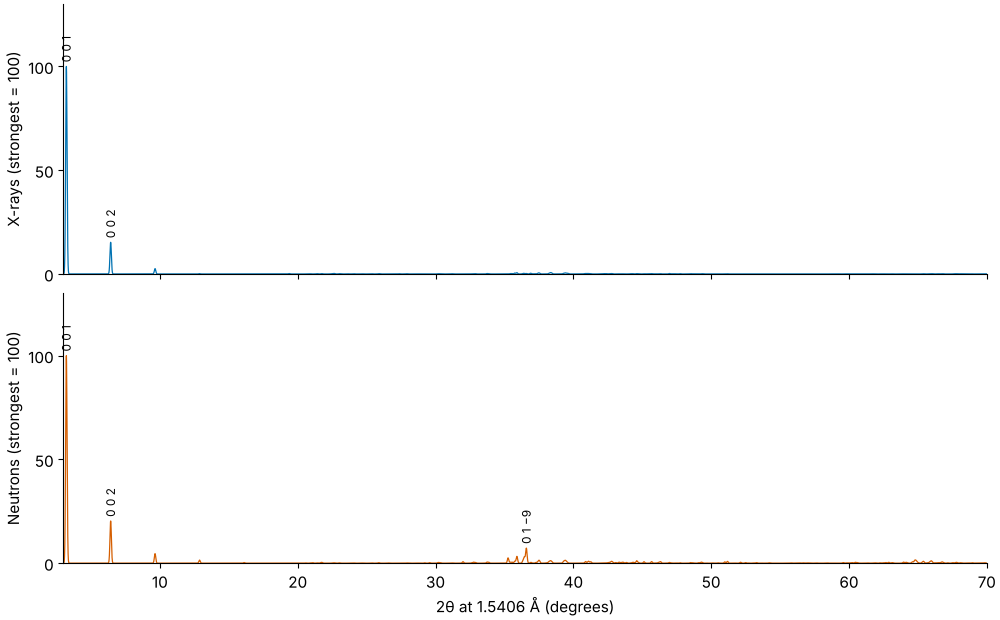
The calculated powder pattern of S104, for X-rays (top) and neutrons (bottom). Lines are given a full width of 0.12°, and some strong peaks are labelled, in the conventional cell of S104, by the reflection that adds the most at their top.

### Polymorph S104

DFT's static cell, in P1, has a = 4.913, b = 4.914 and c = 27.526 Å, with α = 87.1°, β = 87.3° and γ = 61.4°. No thermal expansion could be calculated for it, so that cell is used, and a warm sample's lines would shift.

Its harmonic phonons in the learned potential aren't all real as interpolated, so no thermal factors are applied, and the lines at high angles are too strong.

#### The strongest X-ray line, worked through

For 0 0 1, d = 27.4814 Å, so 2θ = 3.21° and sin θ/λ = 0.0182 per Å. Each element's sum is over its atoms in the calculated cell of 52, and holds their phases.

| Element | f (electrons) | Sum, real part | Imaginary part |
| --- | --- | --- | --- |
| H | 0.99 | 2.689 | −4.248 |
| Si | 13.92 | −1.604 | 1.194 |
| Mo | 41.83 | −4.449 | 3.311 |

Adding f times each sum gives |F| = 255.2 electrons. The line's strength is |F|² times the number of equivalent reflections, 2, times the Lorentz and polarisation factor (1 + cos²2θ)/(sin²θ·cos θ) = 2542.6. Neutrons have the same form without the factor 1 + cos²2θ.

#### Lines

From 2θ = 3.1° to 70°, 11 distinct reflections reach 1% of the strongest for X-rays or for neutrons. Reflections that overlap are listed apart.

| h k l | d (Å) | 2θ (°) | Equivalents | X-ray F (electrons) | X-ray strength (strongest = 100) | Neutron F (fm) | Neutron strength (strongest = 100) |
| --- | --- | --- | --- | --- | --- | --- | --- |
| 0 0 1 | 27.4814 | 3.21 | 2 | 255.2 | 100.0 | 63.4 | 100.0 |
| 0 0 2 | 13.7407 | 6.43 | 2 | 199.5 | 15.2 | 57.1 | 20.3 |
| 0 0 3 | 9.1605 | 9.65 | 2 | 123.4 | 2.6 | 40.7 | 4.6 |
| 0 0 4 | 6.8704 | 12.87 | 2 | 40.6 | 0.2 | 30.7 | 1.5 |
| 1 1 9 | 2.5432 | 35.26 | 2 | 17.1 | 0.0 | 106.7 | 2.5 |
| −1 1 1 | 2.5003 | 35.89 | 2 | 157.3 | 0.3 | 86.3 | 1.6 |
| 1 −1 1 | 2.4984 | 35.92 | 2 | 153.9 | 0.3 | 89.5 | 1.7 |
| 1 0 −9 | 2.4629 | 36.45 | 2 | 121.9 | 0.2 | 110.5 | 2.6 |
| 0 1 −9 | 2.4545 | 36.58 | 2 | 121.8 | 0.2 | 114.4 | 2.7 |
| 2 1 0 | 2.4532 | 36.60 | 2 | 48.6 | 0.0 | 82.2 | 1.4 |
| 1 2 0 | 2.4530 | 36.60 | 2 | 51.9 | 0.0 | 80.3 | 1.3 |

### Limits

Texture, absorption, anomalous scattering and diffuse scattering are left out. No thermal factors or expansion could be calculated for S104, since too many of its interpolated phonons in the learned potential are imaginary. Ordinary hydrogen gives neutrons a large incoherent background, and the deuteride's strengths would differ.

## Optical properties of SiMo3H22 in polymorph S104

It is one ordered structure, in space group P1.

#### Set-up

The cell has 52 atoms, and these vectors in Å, which fix the axes x, y and z and all fractional coordinates: a₁ = (4.9134, 0.0206, -0.0095); a₂ = (2.3321, 4.3256, -0.0135); a₃ = (1.3379, 0.9665, 27.4770). The ground state is that of r²SCAN+rVV10 in VASP, at 600 eV on an 8×8×2 mesh, with 136 valence electrons.

```
       N       E                     dE             d eps       ncg     rms          rms(c)
DAV:   1    -0.327514257808E+03   -0.32751E+03   -0.49778E+00 19696   0.119E+01    0.535E+00
DAV:   2    -0.330605889944E+03   -0.30916E+01   -0.31227E+01 25128   0.175E+01    0.104E+01
DAV:   3    -0.326862939493E+03    0.37430E+01   -0.17249E+01 26048   0.116E+01    0.391E+00
DAV:   4    -0.326833390605E+03    0.29549E-01   -0.19435E+00 24964   0.514E+00    0.167E+00
DAV:   5    -0.326889133233E+03   -0.55743E-01   -0.44602E-01 24832   0.233E+00    0.124E+00
DAV:   6    -0.326881899919E+03    0.72333E-02   -0.20689E-01 25404   0.202E+00    0.899E-01
DAV:   7    -0.326868281593E+03    0.13618E-01   -0.40888E-02 24600   0.128E+00    0.317E-01
DAV:   8    -0.326869589892E+03   -0.13083E-02   -0.90597E-03 23104   0.380E-01    0.145E-01
DAV:   9    -0.326869408034E+03    0.18186E-03   -0.20577E-03 23208   0.198E-01    0.532E-02
DAV:  10    -0.326869449757E+03   -0.41723E-04   -0.15865E-04 24576   0.725E-02    0.281E-02
DAV:  11    -0.326869453565E+03   -0.38073E-05   -0.51265E-05 14264   0.615E-02
   1 F= -.32686945E+03 E0= -.32684361E+03  d E =-.516821E-01
```

Its density was then held while many empty bands were found on other meshes. ε₂ is the sum of the squared dipoles of all the vertical transitions at each energy, broadened by Gaussians of 0.2 eV, and ε₁ follows from it by the Kramers–Kronig relation. This treats electrons and holes as independent, so it has no excitons, no local fields and no transitions that need a phonon. These are the optical run's main settings.

```
ENCUT = 600
NBANDS = 240
ISMEAR = 0
SIGMA = 0.2
METAGGA = R2SCAN
LUSE_VDW = True
BPARAM = 11.95
CPARAM = 0.0093
ICHARG = 11
LOPTICS = True
OMEGAMAX = 120
NEDOS = 12001
CSHIFT = 0.01
```

#### Convergence

Bands cross the Fermi level, so there is no gap, and the free electrons screen light with a plasma energy ωp, which their velocities at the Fermi level set. The run has no spin. Magnetic order or a larger cell, which it doesn't allow, could open a gap. A run is complete up to its top band's lowest level, measured from the Fermi level, and VASP rounds the number of bands up to suit its processors.

On the 8×8×2 mesh VASP gives this tensor of ωp², in eV²:

```
 plasma frequency squared (from intraband transitions)
       3.142       1.269      -0.009
       1.269       1.781      -0.006
      -0.009      -0.006       0.000
```

On the 9×9×2 mesh VASP gives this tensor of ωp², in eV²:

```
 plasma frequency squared (from intraband transitions)
       3.198       1.246      -0.009
       1.246       1.865      -0.006
      -0.009      -0.006       0.000
```

On the 10×10×2 mesh VASP gives this tensor of ωp², in eV²:

```
 plasma frequency squared (from intraband transitions)
       3.446       1.269      -0.009
       1.269       2.084      -0.007
      -0.009      -0.007       0.000
```

| Mesh | Distinct points | Bands | Complete to (eV) | ωp² along x (eV²) | Along y | Along z |
| --- | --- | --- | --- | --- | --- | --- |
| 8×8×2 | 68 | 240 | 23.2 | 3.14 | 1.78 | 0.00 |
| 9×9×2 | 82 | 240 | 23.22 | 3.20 | 1.86 | 0.00 |
| 10×10×2 | 104 | 240 | 23.2 | 3.45 | 2.08 | 0.00 |

A metal's sums are rough, so the meshes are averaged. The free electrons add −ωp² / (ω (ω + iγ)) to the tensor, with an assumed damping γ of 0.1 eV. VASP's mean ωp² is 1.724 eV², whose root is 1.31 eV.

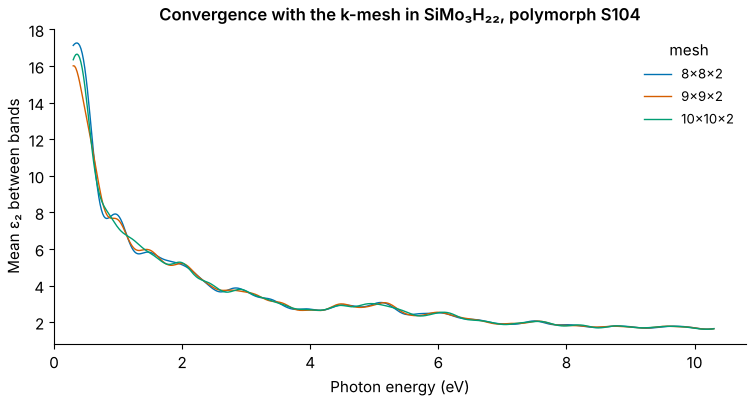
The mean ε₂ of transitions between bands on each k-mesh, as calculated, with no shift and no further smoothing.

#### The spectrum

 These are rows of VASP's imaginary part, every 0.1 eV and then every 0.5, on the 10×10×2 mesh, which has only the transitions between bands.

```
  frequency dependent IMAGINARY DIELECTRIC FUNCTION (independent particle, no local field effects) density-density
     E(ev)      X         Y         Z
    0.100000   14.748153   11.882634    0.892376
    0.200000   23.450610   17.932013    1.704296
    0.300000   26.638362   20.004005    2.405040
    0.400000   25.815672   20.551479    2.997385
    0.500000   21.069435   18.666723    3.382533
    0.600000   15.394255   15.062219    3.302610
    0.700000   12.179855   12.391723    2.766872
    0.800000   11.005715   11.421571    2.224025
    0.900000    9.944599   11.065973    2.029193
    1.000000    8.641784   10.607216    2.231823
    1.100000    7.723162    9.946172    2.786221
    1.200000    7.298606    8.936950    3.552915
    1.300000    7.073646    7.703347    4.172595
    1.400000    6.910390    6.758442    4.366668
    1.500000    6.741419    6.294254    4.284146
    1.600000    6.440306    5.974816    4.184333
    1.700000    6.113271    5.599597    4.102309
    1.800000    6.074354    5.323266    4.068850
    1.900000    6.312878    5.178510    4.229272
    2.000000    6.367341    4.920311    4.457545
    2.100000    5.972370    4.447341    4.423778
    2.200000    5.442163    4.008466    4.183973
    2.300000    5.106152    3.836091    3.994912
    2.400000    4.870110    3.822289    3.846801
    2.500000    4.536458    3.703747    3.688441
    2.600000    4.176084    3.448862    3.594140
    2.700000    4.037311    3.245692    3.626016
    2.800000    4.132888    3.175668    3.822046
    2.900000    4.134340    3.124337    4.107890
    3.000000    3.865294    3.009673    4.238435
    3.100000    3.580203    2.941889    4.045095
    3.200000    3.514398    3.019440    3.628767
    3.300000    3.536711    3.115059    3.205969
    3.400000    3.496955    3.100335    2.883498
    3.500000    3.464138    3.025611    2.641135
    3.600000    3.415897    2.910948    2.458094
    3.700000    3.238983    2.735470    2.411523
    3.800000    3.005082    2.557976    2.567896
    3.900000    2.858107    2.426032    2.791945
    4.000000    2.833288    2.367907    2.831207
    4.100000    2.905978    2.439197    2.598356
    4.200000    3.053728    2.663150    2.263742
    4.300000    3.239454    2.994294    2.040109
    4.400000    3.354131    3.310111    1.976765
    4.500000    3.281299    3.466979    1.982160
    4.600000    3.102653    3.490849    1.969343
    4.700000    3.015804    3.575403    1.953207
    4.800000    3.045941    3.770682    1.977537
    4.900000    3.077902    3.917713    2.014835
    5.000000    3.059443    3.936516    2.015095
    5.100000    3.015231    3.876417    1.968186
    5.200000    2.967946    3.756249    1.903518
    5.300000    2.901582    3.555085    1.900365
    5.400000    2.782801    3.266904    2.001962
    5.500000    2.625823    2.935786    2.103228
    5.600000    2.496554    2.675355    2.081210
    5.700000    2.453427    2.596159    1.969191
    5.800000    2.498263    2.707774    1.868005
    5.900000    2.593211    2.914970    1.800567
    6.000000    2.707089    3.089692    1.742666
    6.100000    2.785212    3.129464    1.698627
    6.200000    2.741121    2.974647    1.689917
    6.300000    2.565919    2.662965    1.723492
    6.400000    2.395196    2.360669    1.778835
    6.500000    2.352717    2.190511    1.814857
    6.600000    2.384673    2.106257    1.810614
    6.700000    2.363729    2.037763    1.790016
    6.800000    2.252201    1.971786    1.780959
    6.900000    2.108082    1.904508    1.768025
    7.000000    2.017240    1.862202    1.738079
    7.100000    2.021243    1.886593    1.719506
    7.200000    2.083765    1.969025    1.712543
    7.300000    2.135710    2.067045    1.693494
    7.400000    2.151762    2.154197    1.689669
    7.500000    2.157680    2.222397    1.709375
    7.600000    2.155651    2.244252    1.704299
    7.700000    2.098837    2.165469    1.671443
    7.800000    1.987140    1.996929    1.653736
    7.900000    1.906231    1.851546    1.651264
    8.000000    1.925133    1.824233    1.628839
    8.100000    2.003843    1.885959    1.592308
    8.200000    2.024260    1.920663    1.590962
    8.300000    1.928450    1.849468    1.631622
    8.400000    1.778499    1.706576    1.691074
    8.500000    1.659805    1.582729    1.811454
    8.600000    1.595553    1.519537    2.034948
    8.700000    1.561036    1.497063    2.267525
    8.800000    1.533535    1.482253    2.368270
    8.900000    1.514874    1.459729    2.330383
    9.000000    1.516494    1.434204    2.236143
    9.100000    1.528176    1.410110    2.156826
    9.200000    1.524339    1.389767    2.148425
    9.300000    1.500172    1.385650    2.217649
    9.400000    1.469969    1.412605    2.307279
    9.500000    1.445744    1.469627    2.355298
    9.600000    1.421520    1.521563    2.365351
    9.700000    1.379978    1.529031    2.391028
    9.800000    1.328469    1.504869    2.417747
    9.900000    1.296201    1.490516    2.357565
   10.000000    1.297728    1.502149    2.195312
   10.100000    1.323986    1.523816    2.021020
   10.200000    1.358834    1.537636    1.928709
   10.300000    1.403928    1.566056    1.946500
   10.500000    1.661666    1.820247    2.189569
   11.000000    3.377212    2.971861    3.542158
   11.500000    3.158731    3.348472    3.353866
   12.000000    2.595637    2.663560    2.938622
   12.500000    1.998122    1.967409    2.470983
   13.000000    1.678018    1.650295    1.741521
   13.500000    1.380030    1.392680    1.429615
   14.000000    1.118203    1.076504    1.199944
   14.500000    1.027949    0.982357    1.101675
   15.000000    0.895251    0.867425    1.042094
   15.500000    0.812933    0.786456    0.933402
   16.000000    0.769948    0.752101    0.831762
   16.500000    0.704056    0.729961    0.772451
   17.000000    0.650677    0.679349    0.662864
   17.500000    0.620522    0.647106    0.622247
   18.000000    0.532769    0.548719    0.570069
   18.500000    0.504831    0.490711    0.517575
   19.000000    0.456732    0.436557    0.454358
   19.500000    0.415530    0.396807    0.425021
   20.000000    0.380575    0.364964    0.394933
   20.500000    0.356047    0.350495    0.387878
   21.000000    0.317638    0.330966    0.355824
   21.500000    0.292390    0.308812    0.330899
   22.000000    0.274867    0.293412    0.308929
   22.500000    0.255819    0.269929    0.291513
   23.000000    0.237394    0.257316    0.269331
```

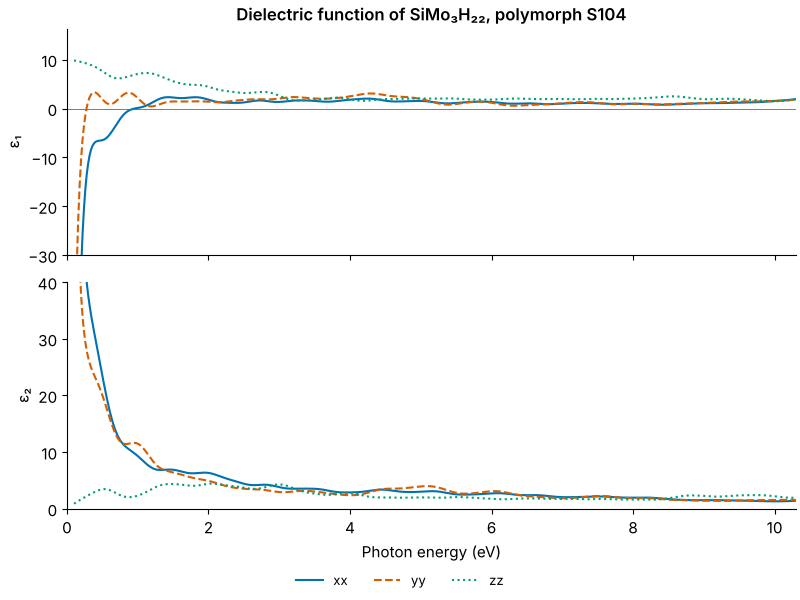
The real (top) and imaginary (bottom) diagonal parts of the dielectric tensor from independent transitions in r²SCAN+rVV10, with the free electrons' term. It is drawn from 0.1 eV, with the scales cut.

The table gives the tensor that results, in the axes above, each value as a mean over 0.02 eV. The complex index is n + ik = √ε, the absorption coefficient is α = 4πk/λ, and the reflectance face on is |(√ε − 1)/(√ε + 1)|². In the table n, k and α are those of the mean of the tensor's diagonal, and R is the mean over its three principal polarisations.

| Energy (eV) | ε₁ xx | ε₁ yy | ε₁ zz | ε₂ xx | ε₂ yy | ε₂ zz | n | k | α (1/µm) | R (%) |
| --- | --- | --- | --- | --- | --- | --- | --- | --- | --- | --- |
| 0.2 | -33.01 | -10.35 | 9.52 | 56.83 | 37.70 | 1.67 | 3.370 | 4.758 | 9.64 | 55.8 |
| 0.3 | -11.20 | 1.45 | 9.10 | 37.69 | 26.67 | 2.37 | 3.319 | 3.351 | 10.19 | 50.9 |
| 0.4 | -6.86 | 3.28 | 8.52 | 30.12 | 23.16 | 3.01 | 3.200 | 2.932 | 11.89 | 48.3 |
| 0.5 | -6.48 | 1.91 | 7.64 | 23.51 | 20.07 | 3.44 | 2.892 | 2.709 | 13.73 | 46.5 |
| 0.6 | -5.39 | 0.89 | 6.69 | 17.47 | 16.15 | 3.31 | 2.556 | 2.408 | 14.65 | 43.6 |
| 0.7 | -3.24 | 1.55 | 6.18 | 13.36 | 12.85 | 2.71 | 2.372 | 2.032 | 14.42 | 39.4 |
| 0.8 | -1.27 | 2.85 | 6.29 | 11.30 | 11.48 | 2.17 | 2.382 | 1.746 | 14.16 | 36.1 |
| 0.9 | -0.24 | 3.17 | 6.70 | 10.28 | 11.55 | 2.05 | 2.428 | 1.640 | 14.96 | 35.0 |
| 1.0 | 0.12 | 2.14 | 7.07 | 9.31 | 11.48 | 2.31 | 2.389 | 1.612 | 16.34 | 34.8 |
| 1.1 | 0.48 | 0.87 | 7.26 | 8.16 | 10.34 | 2.82 | 2.295 | 1.549 | 17.27 | 34.0 |
| 1.2 | 1.17 | 0.43 | 7.16 | 7.22 | 8.63 | 3.48 | 2.235 | 1.441 | 17.53 | 32.2 |
| 1.3 | 1.93 | 0.80 | 6.72 | 6.85 | 7.33 | 4.04 | 2.236 | 1.359 | 17.90 | 30.2 |
| 1.4 | 2.31 | 1.27 | 6.13 | 6.89 | 6.72 | 4.33 | 2.240 | 1.335 | 18.95 | 29.0 |
| 1.5 | 2.25 | 1.44 | 5.58 | 6.89 | 6.42 | 4.37 | 2.207 | 1.334 | 20.29 | 28.4 |
| 1.6 | 2.13 | 1.43 | 5.16 | 6.62 | 6.08 | 4.26 | 2.152 | 1.313 | 21.30 | 27.6 |
| 1.7 | 2.19 | 1.44 | 4.92 | 6.32 | 5.70 | 4.11 | 2.114 | 1.272 | 21.91 | 26.6 |
| 1.8 | 2.31 | 1.48 | 4.85 | 6.26 | 5.39 | 4.05 | 2.104 | 1.244 | 22.69 | 25.9 |
| 1.9 | 2.20 | 1.48 | 4.75 | 6.36 | 5.16 | 4.20 | 2.092 | 1.252 | 24.11 | 25.9 |
| 2.0 | 1.81 | 1.39 | 4.44 | 6.32 | 4.92 | 4.40 | 2.044 | 1.276 | 25.87 | 25.9 |
| 2.1 | 1.41 | 1.29 | 3.99 | 6.00 | 4.58 | 4.40 | 1.962 | 1.272 | 27.07 | 25.4 |
| 2.2 | 1.22 | 1.32 | 3.68 | 5.55 | 4.17 | 4.21 | 1.892 | 1.227 | 27.37 | 24.1 |
| 2.3 | 1.17 | 1.47 | 3.49 | 5.15 | 3.85 | 4.06 | 1.851 | 1.176 | 27.42 | 22.9 |
| 2.4 | 1.15 | 1.64 | 3.29 | 4.78 | 3.66 | 3.92 | 1.820 | 1.133 | 27.56 | 21.8 |
| 2.5 | 1.24 | 1.77 | 3.17 | 4.41 | 3.53 | 3.71 | 1.797 | 1.081 | 27.39 | 20.6 |
| 2.6 | 1.47 | 1.87 | 3.22 | 4.18 | 3.45 | 3.53 | 1.803 | 1.032 | 27.20 | 19.7 |
| 2.7 | 1.64 | 1.90 | 3.35 | 4.19 | 3.41 | 3.54 | 1.825 | 1.017 | 27.83 | 19.5 |
| 2.8 | 1.57 | 1.87 | 3.39 | 4.24 | 3.30 | 3.79 | 1.829 | 1.033 | 29.31 | 19.8 |
| 2.9 | 1.39 | 1.89 | 3.15 | 4.10 | 3.11 | 4.13 | 1.801 | 1.049 | 30.84 | 19.8 |
| 3.0 | 1.34 | 2.04 | 2.61 | 3.81 | 2.94 | 4.29 | 1.759 | 1.046 | 31.82 | 19.3 |
| 3.1 | 1.47 | 2.24 | 2.03 | 3.59 | 2.92 | 4.09 | 1.722 | 1.026 | 32.23 | 18.7 |
| 3.2 | 1.62 | 2.34 | 1.68 | 3.53 | 3.04 | 3.62 | 1.697 | 1.000 | 32.45 | 18.1 |
| 3.3 | 1.67 | 2.28 | 1.63 | 3.55 | 3.14 | 3.17 | 1.678 | 0.979 | 32.74 | 17.6 |
| 3.4 | 1.64 | 2.15 | 1.71 | 3.55 | 3.14 | 2.86 | 1.659 | 0.959 | 33.05 | 17.0 |
| 3.5 | 1.55 | 2.05 | 1.81 | 3.52 | 3.04 | 2.66 | 1.638 | 0.938 | 33.27 | 16.4 |
| 3.6 | 1.44 | 2.00 | 1.93 | 3.40 | 2.89 | 2.51 | 1.616 | 0.908 | 33.12 | 15.8 |
| 3.7 | 1.39 | 2.02 | 2.10 | 3.18 | 2.71 | 2.45 | 1.608 | 0.864 | 32.41 | 15.0 |
| 3.8 | 1.50 | 2.12 | 2.23 | 2.97 | 2.55 | 2.55 | 1.624 | 0.829 | 31.93 | 14.4 |
| 3.9 | 1.67 | 2.28 | 2.15 | 2.88 | 2.45 | 2.74 | 1.644 | 0.818 | 32.33 | 14.3 |
| 4.0 | 1.81 | 2.49 | 1.89 | 2.88 | 2.39 | 2.79 | 1.650 | 0.813 | 32.97 | 14.3 |
| 4.1 | 1.92 | 2.75 | 1.64 | 2.92 | 2.44 | 2.59 | 1.657 | 0.800 | 33.24 | 14.2 |
| 4.2 | 2.02 | 2.99 | 1.58 | 3.03 | 2.65 | 2.29 | 1.680 | 0.791 | 33.67 | 14.2 |
| 4.3 | 2.01 | 3.08 | 1.70 | 3.22 | 3.00 | 2.07 | 1.708 | 0.808 | 35.22 | 14.6 |
| 4.4 | 1.84 | 2.96 | 1.85 | 3.37 | 3.33 | 1.99 | 1.712 | 0.846 | 37.72 | 15.2 |
| 4.5 | 1.59 | 2.72 | 1.92 | 3.35 | 3.51 | 1.99 | 1.687 | 0.874 | 39.88 | 15.5 |
| 4.6 | 1.45 | 2.52 | 1.96 | 3.19 | 3.55 | 1.97 | 1.657 | 0.876 | 40.84 | 15.4 |
| 4.7 | 1.45 | 2.42 | 2.00 | 3.03 | 3.57 | 1.95 | 1.645 | 0.866 | 41.25 | 15.1 |
| 4.8 | 1.50 | 2.34 | 2.05 | 2.95 | 3.67 | 1.95 | 1.648 | 0.867 | 42.19 | 15.1 |
| 4.9 | 1.55 | 2.20 | 2.06 | 2.95 | 3.81 | 1.98 | 1.648 | 0.884 | 43.90 | 15.4 |
| 5.0 | 1.55 | 1.95 | 2.05 | 3.01 | 3.94 | 2.00 | 1.637 | 0.911 | 46.19 | 15.8 |
| 5.1 | 1.46 | 1.60 | 2.02 | 3.09 | 3.99 | 1.99 | 1.606 | 0.941 | 48.64 | 16.3 |
| 5.2 | 1.27 | 1.21 | 2.02 | 3.09 | 3.87 | 1.96 | 1.554 | 0.957 | 50.41 | 16.5 |
| 5.3 | 1.10 | 0.90 | 2.05 | 2.95 | 3.56 | 1.94 | 1.495 | 0.942 | 50.60 | 16.3 |
| 5.4 | 1.05 | 0.79 | 2.07 | 2.72 | 3.15 | 1.99 | 1.455 | 0.901 | 49.30 | 15.5 |
| 5.5 | 1.14 | 0.91 | 2.01 | 2.54 | 2.82 | 2.06 | 1.445 | 0.856 | 47.70 | 14.4 |
| 5.6 | 1.27 | 1.13 | 1.90 | 2.49 | 2.67 | 2.05 | 1.455 | 0.825 | 46.85 | 13.5 |
| 5.7 | 1.35 | 1.32 | 1.84 | 2.51 | 2.69 | 1.96 | 1.470 | 0.812 | 46.90 | 13.2 |
| 5.8 | 1.39 | 1.41 | 1.82 | 2.55 | 2.80 | 1.89 | 1.484 | 0.814 | 47.83 | 13.2 |
| 5.9 | 1.40 | 1.37 | 1.82 | 2.62 | 2.97 | 1.83 | 1.490 | 0.831 | 49.68 | 13.6 |
| 6.0 | 1.34 | 1.18 | 1.83 | 2.71 | 3.10 | 1.75 | 1.476 | 0.854 | 51.93 | 14.1 |
| 6.1 | 1.20 | 0.90 | 1.89 | 2.75 | 3.07 | 1.68 | 1.443 | 0.866 | 53.57 | 14.5 |
| 6.2 | 1.05 | 0.67 | 1.98 | 2.67 | 2.89 | 1.67 | 1.404 | 0.858 | 53.94 | 14.6 |
| 6.3 | 0.99 | 0.57 | 2.04 | 2.53 | 2.62 | 1.73 | 1.375 | 0.833 | 53.17 | 14.2 |
| 6.4 | 1.01 | 0.61 | 2.03 | 2.42 | 2.38 | 1.79 | 1.365 | 0.804 | 52.16 | 13.5 |
| 6.5 | 1.05 | 0.70 | 1.99 | 2.40 | 2.23 | 1.82 | 1.365 | 0.787 | 51.86 | 12.9 |
| 6.6 | 1.02 | 0.76 | 1.94 | 2.41 | 2.14 | 1.81 | 1.360 | 0.779 | 52.12 | 12.6 |
| 6.7 | 0.94 | 0.82 | 1.92 | 2.36 | 2.06 | 1.77 | 1.346 | 0.766 | 52.03 | 12.3 |
| 6.8 | 0.89 | 0.88 | 1.94 | 2.24 | 1.97 | 1.74 | 1.337 | 0.743 | 51.20 | 11.8 |
| 6.9 | 0.92 | 0.96 | 1.96 | 2.12 | 1.90 | 1.75 | 1.340 | 0.717 | 50.12 | 11.2 |
| 7.0 | 1.00 | 1.08 | 1.95 | 2.05 | 1.86 | 1.77 | 1.354 | 0.698 | 49.56 | 10.7 |
| 7.1 | 1.08 | 1.19 | 1.92 | 2.04 | 1.88 | 1.77 | 1.370 | 0.692 | 49.79 | 10.5 |
| 7.2 | 1.13 | 1.27 | 1.89 | 2.06 | 1.95 | 1.73 | 1.382 | 0.692 | 50.51 | 10.5 |
| 7.3 | 1.15 | 1.31 | 1.91 | 2.10 | 2.05 | 1.68 | 1.394 | 0.698 | 51.63 | 10.7 |
| 7.4 | 1.12 | 1.27 | 1.96 | 2.15 | 2.17 | 1.67 | 1.401 | 0.714 | 53.52 | 11.1 |
| 7.5 | 1.06 | 1.15 | 1.98 | 2.17 | 2.25 | 1.71 | 1.391 | 0.735 | 55.85 | 11.6 |
| 7.6 | 0.98 | 0.99 | 1.95 | 2.14 | 2.24 | 1.71 | 1.364 | 0.745 | 57.37 | 11.8 |
| 7.7 | 0.93 | 0.87 | 1.93 | 2.07 | 2.12 | 1.67 | 1.335 | 0.732 | 57.15 | 11.6 |
| 7.8 | 0.93 | 0.86 | 1.97 | 1.99 | 1.98 | 1.64 | 1.324 | 0.706 | 55.83 | 11.0 |
| 7.9 | 0.97 | 0.91 | 2.01 | 1.96 | 1.89 | 1.63 | 1.330 | 0.687 | 54.99 | 10.6 |
| 8.0 | 0.98 | 0.96 | 2.04 | 1.96 | 1.88 | 1.63 | 1.339 | 0.681 | 55.25 | 10.5 |
| 8.1 | 0.96 | 0.95 | 2.07 | 1.98 | 1.90 | 1.61 | 1.340 | 0.683 | 56.04 | 10.6 |
| 8.2 | 0.90 | 0.90 | 2.14 | 1.97 | 1.88 | 1.60 | 1.333 | 0.682 | 56.65 | 10.8 |
| 8.3 | 0.82 | 0.84 | 2.25 | 1.91 | 1.81 | 1.61 | 1.324 | 0.671 | 56.46 | 10.8 |
| 8.4 | 0.78 | 0.83 | 2.37 | 1.80 | 1.70 | 1.68 | 1.324 | 0.652 | 55.51 | 10.5 |
| 8.5 | 0.80 | 0.87 | 2.47 | 1.69 | 1.59 | 1.84 | 1.338 | 0.638 | 54.99 | 10.2 |
| 8.6 | 0.86 | 0.94 | 2.48 | 1.61 | 1.54 | 2.06 | 1.355 | 0.641 | 55.87 | 10.0 |
| 8.7 | 0.92 | 0.99 | 2.36 | 1.55 | 1.52 | 2.25 | 1.360 | 0.653 | 57.55 | 9.9 |
| 8.8 | 0.98 | 1.03 | 2.18 | 1.52 | 1.49 | 2.35 | 1.353 | 0.659 | 58.77 | 9.7 |
| 8.9 | 1.05 | 1.07 | 2.02 | 1.51 | 1.45 | 2.34 | 1.345 | 0.656 | 59.19 | 9.4 |
| 9.0 | 1.09 | 1.13 | 1.91 | 1.53 | 1.42 | 2.26 | 1.340 | 0.648 | 59.09 | 9.2 |
| 9.1 | 1.10 | 1.18 | 1.90 | 1.53 | 1.40 | 2.17 | 1.340 | 0.635 | 58.59 | 8.9 |
| 9.2 | 1.10 | 1.24 | 1.95 | 1.51 | 1.39 | 2.14 | 1.349 | 0.623 | 58.09 | 8.7 |
| 9.3 | 1.13 | 1.31 | 2.00 | 1.48 | 1.39 | 2.19 | 1.365 | 0.618 | 58.28 | 8.7 |
| 9.4 | 1.16 | 1.38 | 1.99 | 1.46 | 1.41 | 2.29 | 1.379 | 0.624 | 59.44 | 8.8 |
| 9.5 | 1.20 | 1.43 | 1.92 | 1.44 | 1.46 | 2.36 | 1.384 | 0.634 | 61.05 | 9.0 |
| 9.6 | 1.22 | 1.44 | 1.83 | 1.42 | 1.50 | 2.39 | 1.382 | 0.641 | 62.33 | 9.1 |
| 9.7 | 1.26 | 1.45 | 1.76 | 1.39 | 1.51 | 2.40 | 1.379 | 0.641 | 62.99 | 9.0 |
| 9.8 | 1.33 | 1.48 | 1.66 | 1.34 | 1.51 | 2.40 | 1.376 | 0.637 | 63.23 | 8.9 |
| 9.9 | 1.41 | 1.52 | 1.55 | 1.32 | 1.52 | 2.34 | 1.374 | 0.627 | 62.94 | 8.8 |
| 10.0 | 1.52 | 1.57 | 1.49 | 1.31 | 1.53 | 2.20 | 1.377 | 0.609 | 61.75 | 8.5 |
| 10.1 | 1.64 | 1.62 | 1.54 | 1.32 | 1.54 | 2.04 | 1.394 | 0.585 | 59.87 | 8.2 |
| 10.2 | 1.77 | 1.70 | 1.70 | 1.35 | 1.54 | 1.95 | 1.428 | 0.564 | 58.34 | 8.1 |
| 10.5 | 2.30 | 2.08 | 2.20 | 1.66 | 1.80 | 2.17 | 1.594 | 0.589 | 62.70 | 9.9 |
| 11.0 | 1.84 | 1.85 | 1.84 | 3.38 | 2.97 | 3.54 | 1.676 | 0.983 | 109.54 | 17.5 |
| 11.5 | 0.46 | 0.73 | 0.53 | 3.20 | 3.37 | 3.35 | 1.402 | 1.180 | 137.53 | 21.7 |
| 12.0 | -0.26 | -0.32 | 0.06 | 2.60 | 2.65 | 2.93 | 1.132 | 1.205 | 146.53 | 24.6 |
| 12.5 | -0.28 | -0.30 | -0.45 | 1.99 | 1.95 | 2.49 | 0.956 | 1.121 | 142.00 | 24.7 |
| 13.0 | -0.26 | -0.23 | -0.47 | 1.68 | 1.66 | 1.74 | 0.838 | 1.011 | 133.17 | 23.8 |
| 13.5 | -0.28 | -0.29 | -0.29 | 1.38 | 1.39 | 1.43 | 0.755 | 0.925 | 126.59 | 23.3 |
| 14.0 | -0.14 | -0.15 | -0.16 | 1.12 | 1.07 | 1.20 | 0.703 | 0.803 | 113.99 | 20.7 |
| 14.5 | -0.07 | -0.04 | -0.02 | 1.03 | 0.98 | 1.10 | 0.706 | 0.736 | 108.12 | 18.2 |
| 15.0 | 0.02 | 0.05 | 0.00 | 0.89 | 0.86 | 1.05 | 0.690 | 0.676 | 102.80 | 16.7 |
| 15.5 | 0.08 | 0.11 | 0.02 | 0.82 | 0.79 | 0.93 | 0.680 | 0.624 | 98.06 | 15.3 |
| 16.0 | 0.12 | 0.18 | 0.07 | 0.76 | 0.75 | 0.83 | 0.677 | 0.577 | 93.51 | 13.9 |
| 16.5 | 0.16 | 0.20 | 0.11 | 0.70 | 0.72 | 0.77 | 0.673 | 0.542 | 90.56 | 13.0 |
| 17.0 | 0.19 | 0.23 | 0.13 | 0.66 | 0.69 | 0.68 | 0.665 | 0.508 | 87.57 | 12.3 |
| 17.5 | 0.19 | 0.20 | 0.20 | 0.61 | 0.64 | 0.62 | 0.653 | 0.477 | 84.52 | 11.8 |
| 18.0 | 0.23 | 0.22 | 0.22 | 0.55 | 0.56 | 0.57 | 0.642 | 0.435 | 79.34 | 11.0 |
| 18.5 | 0.25 | 0.25 | 0.24 | 0.50 | 0.49 | 0.51 | 0.636 | 0.393 | 73.70 | 10.2 |
| 19.0 | 0.29 | 0.29 | 0.29 | 0.46 | 0.44 | 0.46 | 0.643 | 0.350 | 67.45 | 8.9 |
| 19.5 | 0.31 | 0.33 | 0.33 | 0.42 | 0.40 | 0.42 | 0.652 | 0.317 | 62.57 | 7.8 |
| 20.0 | 0.35 | 0.38 | 0.37 | 0.38 | 0.36 | 0.40 | 0.668 | 0.285 | 57.75 | 6.7 |
| 20.5 | 0.37 | 0.41 | 0.39 | 0.36 | 0.35 | 0.39 | 0.679 | 0.269 | 55.92 | 6.1 |
| 21.0 | 0.39 | 0.42 | 0.40 | 0.32 | 0.33 | 0.36 | 0.683 | 0.246 | 52.26 | 5.6 |
| 21.5 | 0.42 | 0.44 | 0.42 | 0.29 | 0.31 | 0.33 | 0.692 | 0.224 | 48.81 | 5.0 |
| 22.0 | 0.44 | 0.46 | 0.45 | 0.28 | 0.29 | 0.31 | 0.703 | 0.208 | 46.32 | 4.5 |
| 22.5 | 0.46 | 0.48 | 0.46 | 0.25 | 0.27 | 0.29 | 0.711 | 0.191 | 43.47 | 4.1 |
| 23.0 | 0.48 | 0.50 | 0.47 | 0.24 | 0.26 | 0.27 | 0.718 | 0.178 | 41.52 | 3.7 |

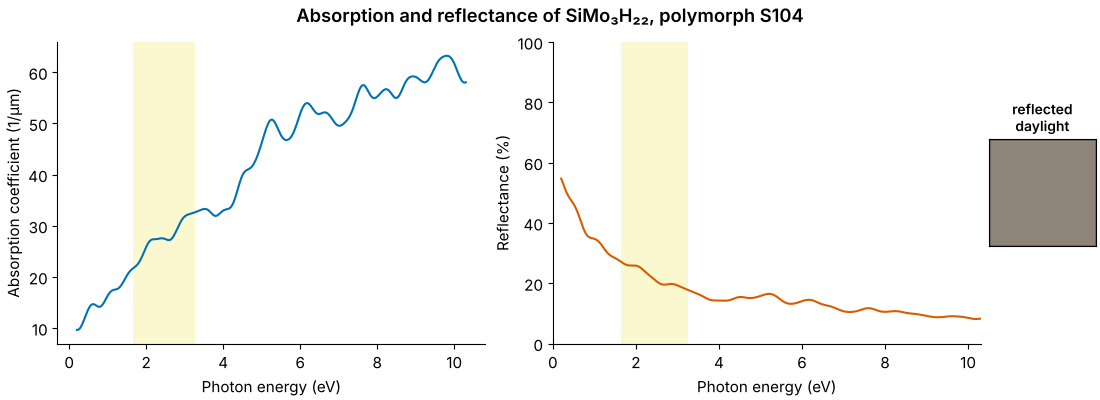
The absorption coefficient of the mean permittivity (left), and the reflectance face on as a mean over polarisations, smoothed by 0.05 eV (middle). Yellow marks the visible range. The square is the colour of reflected daylight.

Reflected daylight has the CIELAB coordinates L* 56, a* 2, b* 7, which is grey.

#### Energy loss and films

A fast electron loses energy in proportion to −Im(1/ε), which peaks at a plasmon, where ε₁ passes through zero. A peak at which ε₁ stays far from zero comes from transitions between bands, and the main plasmon can lie above the range shown. Local fields, which are left out, move such peaks.

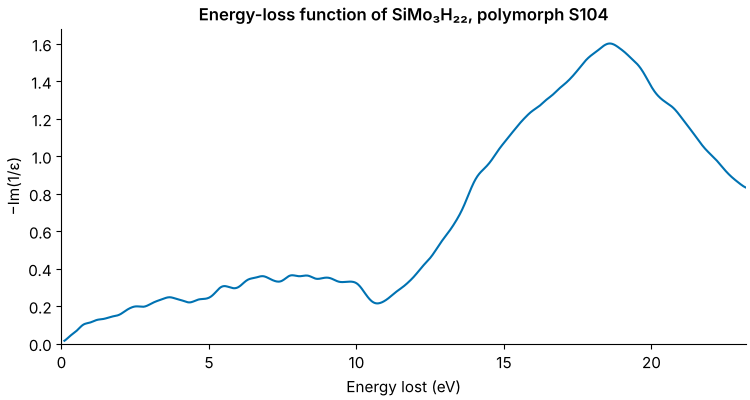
The loss function of the mean permittivity, as fast electrons would see it at small angles, smoothed by 0.1 eV.

| Peak (eV) | −Im(1/ε) | ε₁ there | ε₂ there |
| --- | --- | --- | --- |
| 18.58 | 1.60 | 0.26 | 0.49 |

A free-standing film of thickness d passes the share |(1 − r²) e^(iδ) / (1 − r² e^(2iδ))|² of the light, with r = (√ε − 1)/(√ε + 1) and δ = 2π √ε d/λ. The table gives it in %, for the mean permittivity.

| Wavelength (nm) | 5 nm | 20 nm | 50 nm |
| --- | --- | --- | --- |
| 193 | 72.1 | 33.5 | 7.8 |
| 248 | 70.7 | 32.7 | 9.4 |
| 355 | 77.4 | 42.0 | 17.0 |
| 405 | 77.0 | 41.4 | 17.0 |
| 486 | 79.3 | 45.1 | 20.3 |
| 589 | 77.9 | 42.7 | 18.5 |
| 656 | 78.9 | 44.2 | 20.1 |
| 1064 | 82.9 | 51.4 | 25.6 |
| 1550 | 85.0 | 55.9 | 29.5 |
| 2500 | 82.8 | 51.2 | 25.1 |

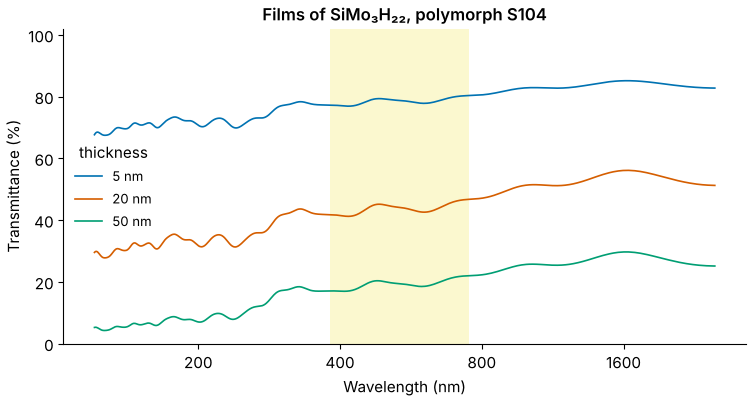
The transmittance of free-standing films of fine grains. Yellow marks the visible range.

#### Error bars

Each value was found again on each mesh alone. Its error bar is their standard deviation. The meshes are close to each other, and all have the same count along a₃, so that covers only part of the sampling's error, and not the smearing, the functional or the assumed damping.

|  | Value | 8×8×2 | 9×9×2 | 10×10×2 | ± |
| --- | --- | --- | --- | --- | --- |
| Plasma edge along x, where ε₁ first rises through zero (eV) | 0.96 | 0.96 | 0.88 | 1.02 | 0.07 |
| Plasma edge along y, where ε₁ first rises through zero (eV) | 0.28 | 0.25 | 0.28 | 0.30 | 0.02 |
| Plasma energy of the free electrons, as a root mean square (eV) | 1.31 | 1.28 | 1.30 | 1.36 | 0.04 |
| Greatest principal plasma energy (eV) | 2.00 | 1.98 | 1.99 | 2.05 | 0.04 |
| Reflectance at 193 nm (%) | 13.3 | 13.1 | 13.5 | 13.4 | 0.2 |
| Reflectance at 450 nm (%) | 19.7 | 19.8 | 19.9 | 19.3 | 0.3 |
| Reflectance at 589 nm (%) | 25.3 | 25.2 | 25.4 | 25.3 | 0.1 |
| Reflectance at 1550 nm (%) | 36.1 | 35.6 | 36.1 | 36.6 | 0.5 |

#### Limits

The filling is smeared by 0.2 eV, which lowers the plasma energy of a band not much wider than that. The error bars don't cover it.

Along an axis with only two k-points symmetry can cancel the velocity, so VASP's plasma energy along it is probably too low, and a value near zero isn't a result.

n, k, α, the loss function and the films use the plain mean of ε, which is rough wherever ε₁ has unlike signs along the axes.



Further known sources of error: the limited number of empty bands.

## Ion migration in SiMo3H22, polymorph S104

Barriers to a vacancy's hops by the climbing-image nudged elastic band, and its diffusion by molecular dynamics, in a learned interatomic potential that is given the cell's charge. It asks whether any ion moves easily enough to conduct. Only single vacancies are followed. Interstitials, the cost of making a vacancy, its trapping by dopants, grain boundaries and electronic conduction are left out, and the nuclei are classical. In the r²SCAN+rVV10 relaxation this structure had no gap, though a hybrid functional may open one. In a true metal the charges are only nominal, and a real vacancy would be screened. Runs with vacancies were made only for H, which needn't be the most mobile ion. No barrier was checked in DFT.

### The cell

The hops below are between the numbered atoms of the cell as the potential relaxed it.

Relaxed again in the learned potential, the cell has 52 atoms, with a = 4.885, b = 4.886 and c = 28.620 Å, α = 87.0°, β = 87.3° and γ = 61.9°. Its volume is 11.568 Å³ per atom, 3.2% more than in r²SCAN+rVV10. This is the smallest cell with its shortest edges, and all directions below refer to it.

(This table is printed above, under “Molecular dynamics of SiMo3H22, polymorph S104”.)

### Hops of an H vacancy

Taking out one H ion leaves a cell of charge +1, by the nominal charges, and that was given to the potential. The box was 2×3×1 cells, with 312 sites and a width of 8.6 Å. All energies are differences at one charge. In P1 the cell's 44 H sites are of 44 kinds, with 2008 distinct hops of up to 6.5 Å. The shortest, and any others needed to join the sites, were calculated, 63 in all. A longer hop, or a way through another element's sites, can be easier, so the barriers below are upper bounds in that respect.

For each hop both ends were relaxed, and a band of seven images between them was relaxed with its highest image climbing to the saddle, until no nudged force was over 0.03 eV/Å. Each band follows, with the moving ion's fractional coordinates. Energies are measured from the lowest point of all the bands, which is the vacancy's lowest form and can lie between two sites. A band can settle on a ridge or fail to converge, so those that failed, and those within 0.25 eV of the highest crossing, were tried twice more from other starts. The lowest is kept.

In hops 2, 3, 4, 5, 6, 7, 8, 9, 10, 11, 13, 15, 16 and 17 the ends merged: once they were relaxed, no atom differed by 0.5 Å between them. There is then no real hop, since the two sites share one split vacancy, and such a pair counts as joined.

Hop 1 takes the ion from the site of atom 25 in cell [0 0 0] to that of atom 22. At the highest image its neighbours are H at 2.62, H at 2.64, H at 2.79, H at 2.81, H at 2.83, H at 2.98 Å. The tries that converged had saddles at 2.286, 2.286 and 2.286 eV.

| Path (Å) | x | y | z | Energy (eV) |
| --- | --- | --- | --- | --- |
| 0.00 | 0.185 | 0.894 | 0.043 | 2.286 |
| 0.11 | 0.192 | 0.888 | 0.045 | 2.283 |
| 0.22 | 0.193 | 0.886 | 0.048 | 2.282 |
| 0.32 | 0.194 | 0.885 | 0.051 | 2.281 |
| 0.41 | 0.197 | 0.882 | 0.054 | 2.281 |
| 0.51 | 0.203 | 0.877 | 0.056 | 2.281 |
| 0.60 | 0.214 | 0.868 | 0.058 | 2.281 |
| 0.71 | 0.229 | 0.856 | 0.059 | 2.281 |
| 0.81 | 0.239 | 0.848 | 0.059 | 2.285 |

Hop 12 takes the ion from the site of atom 24 in cell [0 0 0] to that of atom 21. At the highest image its neighbours are H at 2.92, H at 2.99, H at 3.05, H at 3.06, H at 3.06, H at 3.12 Å. The tries that converged had saddles at 2.304, 2.305 and 2.306 eV.

| Path (Å) | x | y | z | Energy (eV) |
| --- | --- | --- | --- | --- |
| 0.00 | 0.865 | 0.560 | 0.956 | 2.301 |
| 0.11 | 0.874 | 0.558 | 0.958 | 2.298 |
| 0.23 | 0.883 | 0.550 | 0.961 | 2.297 |
| 0.33 | 0.892 | 0.543 | 0.964 | 2.297 |
| 0.44 | 0.903 | 0.542 | 0.966 | 2.297 |
| 0.55 | 0.915 | 0.548 | 0.967 | 2.297 |
| 0.66 | 0.927 | 0.559 | 0.967 | 2.298 |
| 0.78 | 0.939 | 0.570 | 0.967 | 2.299 |
| 0.90 | 0.947 | 0.573 | 0.968 | 2.304 |

Hop 14 takes the ion from the site of atom 18 in cell [0 0 0] to that of atom 12. At the highest image its neighbours are H at 2.61, H at 2.65, H at 2.75, H at 2.75, H at 2.80, H at 2.83 Å. The tries that converged had saddles at 2.305, 2.303 and 2.304 eV.

| Path (Å) | x | y | z | Energy (eV) |
| --- | --- | --- | --- | --- |
| 0.00 | 0.945 | 0.573 | 0.602 | 2.303 |
| 0.12 | 0.931 | 0.582 | 0.603 | 2.299 |
| 0.23 | 0.912 | 0.596 | 0.605 | 2.298 |
| 0.34 | 0.896 | 0.608 | 0.607 | 2.299 |
| 0.44 | 0.884 | 0.616 | 0.609 | 2.299 |
| 0.54 | 0.882 | 0.615 | 0.612 | 2.300 |
| 0.63 | 0.887 | 0.607 | 0.614 | 2.299 |
| 0.73 | 0.896 | 0.596 | 0.616 | 2.299 |
| 0.83 | 0.897 | 0.591 | 0.618 | 2.302 |

Hop 18 takes the ion from the site of atom 37 in cell [−1 1 0] to that of atom 36. At the highest image its neighbours are Mo at 1.83, Mo at 1.83, H at 2.13, H at 2.14, H at 2.42, H at 2.63 Å. The tries that converged had saddles at 0.129, 0.131 and 0.132 eV.

| Path (Å) | x | y | z | Energy (eV) |
| --- | --- | --- | --- | --- |
| 0.00 | -0.170 | 1.055 | 0.478 | 0.009 |
| 0.18 | -0.171 | 1.056 | 0.478 | 0.005 |
| 0.36 | -0.164 | 1.047 | 0.480 | 0.009 |
| 0.53 | -0.147 | 1.029 | 0.485 | 0.048 |
| 0.69 | -0.131 | 1.010 | 0.490 | 0.086 |
| 0.84 | -0.114 | 0.992 | 0.494 | 0.109 |
| 0.99 | -0.096 | 0.973 | 0.498 | 0.123 |
| 1.14 | -0.077 | 0.952 | 0.502 | 0.127 |
| 1.29 | -0.058 | 0.931 | 0.505 | 0.129 |

Hop 19 takes the ion from the site of atom 41 in cell [0 0 0] to that of atom 36. At the highest image its neighbours are Mo at 1.83, Mo at 1.83, H at 2.13, H at 2.14, H at 2.42, H at 2.69 Å. The tries that converged had saddles at 0.129, 0.130 and 0.130 eV.

| Path (Å) | x | y | z | Energy (eV) |
| --- | --- | --- | --- | --- |
| 0.00 | 0.391 | 0.493 | 0.478 | 0.011 |
| 0.21 | 0.389 | 0.494 | 0.478 | 0.005 |
| 0.41 | 0.386 | 0.497 | 0.479 | 0.004 |
| 0.61 | 0.367 | 0.515 | 0.484 | 0.040 |
| 0.79 | 0.347 | 0.533 | 0.489 | 0.084 |
| 0.96 | 0.326 | 0.551 | 0.494 | 0.110 |
| 1.12 | 0.306 | 0.570 | 0.498 | 0.123 |
| 1.27 | 0.285 | 0.589 | 0.502 | 0.126 |
| 1.42 | 0.267 | 0.606 | 0.505 | 0.129 |

Hop 20 takes the ion from the site of atom 43 in cell [0 0 0] to that of atom 34. At the highest image its neighbours are Mo at 1.83, Mo at 1.83, H at 2.13, H at 2.14, H at 2.42, H at 2.67 Å. The tries that converged had saddles at 0.127, 0.127 and 0.128 eV.

| Path (Å) | x | y | z | Energy (eV) |
| --- | --- | --- | --- | --- |
| 0.00 | 0.801 | 0.157 | 0.290 | 0.127 |
| 0.17 | 0.819 | 0.138 | 0.293 | 0.123 |
| 0.33 | 0.841 | 0.115 | 0.297 | 0.119 |
| 0.51 | 0.861 | 0.092 | 0.302 | 0.104 |
| 0.69 | 0.881 | 0.071 | 0.307 | 0.073 |
| 0.89 | 0.901 | 0.048 | 0.312 | 0.023 |
| 1.10 | 0.919 | 0.028 | 0.318 | 0.002 |
| 1.32 | 0.917 | 0.030 | 0.317 | 0.002 |
| 1.54 | 0.918 | 0.029 | 0.317 | 0.009 |

Hop 21 takes the ion from the site of atom 43 in cell [0 0 0] to that of atom 33. At the highest image its neighbours are Mo at 1.83, Mo at 1.83, H at 2.13, H at 2.14, H at 2.42, H at 2.68 Å. The tries that converged had saddles at 0.126, 0.128 and 0.128 eV.

| Path (Å) | x | y | z | Energy (eV) |
| --- | --- | --- | --- | --- |
| 0.00 | 0.480 | 0.478 | 0.290 | 0.126 |
| 0.16 | 0.457 | 0.499 | 0.294 | 0.124 |
| 0.33 | 0.435 | 0.520 | 0.298 | 0.119 |
| 0.50 | 0.414 | 0.540 | 0.302 | 0.102 |
| 0.68 | 0.393 | 0.559 | 0.307 | 0.069 |
| 0.87 | 0.372 | 0.577 | 0.313 | 0.021 |
| 1.06 | 0.355 | 0.593 | 0.318 | 0.002 |
| 1.26 | 0.354 | 0.593 | 0.318 | 0.003 |
| 1.46 | 0.354 | 0.592 | 0.317 | 0.009 |

Hop 22 takes the ion from the site of atom 34 in cell [−1 1 0] to that of atom 33. At the highest image its neighbours are Mo at 1.71, H at 2.16, H at 2.37, H at 2.41, H at 2.47, Mo at 2.62 Å. The tries that converged had saddles at 0.422, 0.422 and 0.419 eV.

| Path (Å) | x | y | z | Energy (eV) |
| --- | --- | --- | --- | --- |
| 0.00 | -0.062 | 1.008 | 0.321 | 0.128 |
| 0.31 | -0.052 | 1.001 | 0.320 | 0.134 |
| 0.60 | -0.006 | 0.963 | 0.317 | 0.243 |
| 0.89 | 0.045 | 0.914 | 0.315 | 0.387 |
| 1.17 | 0.094 | 0.865 | 0.313 | 0.419 |
| 1.61 | 0.161 | 0.796 | 0.312 | 0.415 |
| 2.03 | 0.235 | 0.721 | 0.315 | 0.392 |
| 2.44 | 0.303 | 0.649 | 0.318 | 0.189 |
| 2.84 | 0.334 | 0.613 | 0.321 | 0.128 |

Hop 23 takes the ion from the site of atom 41 in cell [0 0 0] to that of atom 37. At the highest image its neighbours are Mo at 1.76, H at 2.15, Mo at 2.19, H at 2.20, H at 2.32, H at 2.36 Å. The tries that converged had saddles at 0.426, 0.416 and 0.424 eV.

| Path (Å) | x | y | z | Energy (eV) |
| --- | --- | --- | --- | --- |
| 0.00 | 0.412 | 0.474 | 0.475 | 0.131 |
| 0.43 | 0.413 | 0.420 | 0.476 | 0.206 |
| 0.85 | 0.419 | 0.339 | 0.477 | 0.329 |
| 1.27 | 0.469 | 0.256 | 0.479 | 0.411 |
| 1.69 | 0.539 | 0.183 | 0.481 | 0.416 |
| 2.08 | 0.609 | 0.118 | 0.479 | 0.398 |
| 2.48 | 0.689 | 0.085 | 0.477 | 0.310 |
| 2.86 | 0.763 | 0.079 | 0.476 | 0.188 |
| 3.25 | 0.807 | 0.078 | 0.475 | 0.131 |

Hop 24 takes the ion from the site of atom 41 in cell [0 0 0] to that of atom 39. At the highest image its neighbours are Mo at 1.88, Mo at 1.88, H at 1.93, H at 2.02, Mo at 2.41, Mo at 2.48 Å. The tries that converged had saddles at 0.879, 0.880 and 0.880 eV.

| Path (Å) | x | y | z | Energy (eV) |
| --- | --- | --- | --- | --- |
| 0.00 | 0.402 | 0.461 | 0.475 | 0.841 |
| 0.54 | 0.395 | 0.380 | 0.477 | 0.879 |
| 0.89 | 0.376 | 0.322 | 0.479 | 0.830 |
| 1.24 | 0.339 | 0.289 | 0.484 | 0.721 |
| 1.58 | 0.293 | 0.274 | 0.491 | 0.553 |
| 1.93 | 0.239 | 0.269 | 0.498 | 0.361 |
| 2.29 | 0.178 | 0.269 | 0.504 | 0.207 |
| 2.67 | 0.121 | 0.271 | 0.506 | 0.136 |
| 3.05 | 0.102 | 0.271 | 0.507 | 0.131 |

Hop 25 takes the ion from the site of atom 40 in cell [0 −1 0] to that of atom 37. At the highest image its neighbours are Mo at 1.88, Mo at 1.88, H at 1.93, H at 2.03, Mo at 2.42, Mo at 2.51 Å. The tries that converged had saddles at 0.893, 0.895 and 0.894 eV.

| Path (Å) | x | y | z | Energy (eV) |
| --- | --- | --- | --- | --- |
| 0.00 | 0.605 | -0.232 | 0.507 | 0.129 |
| 0.37 | 0.606 | -0.212 | 0.506 | 0.139 |
| 0.74 | 0.605 | -0.155 | 0.503 | 0.216 |
| 1.10 | 0.605 | -0.095 | 0.498 | 0.372 |
| 1.45 | 0.610 | -0.042 | 0.491 | 0.563 |
| 1.78 | 0.625 | 0.004 | 0.484 | 0.728 |
| 2.13 | 0.659 | 0.041 | 0.479 | 0.844 |
| 2.47 | 0.716 | 0.060 | 0.478 | 0.893 |
| 3.02 | 0.800 | 0.067 | 0.475 | 0.851 |

Hop 26 takes the ion from the site of atom 39 in cell [1 0 0] to that of atom 37. At the highest image its neighbours are Mo at 1.88, Mo at 1.88, H at 1.93, H at 2.02, Mo at 2.42, Mo at 2.47 Å. The tries that converged had saddles at 0.879, 0.879 and 0.880 eV.

| Path (Å) | x | y | z | Energy (eV) |
| --- | --- | --- | --- | --- |
| 0.00 | 1.105 | 0.265 | 0.507 | 0.131 |
| 0.37 | 1.082 | 0.265 | 0.506 | 0.143 |
| 0.73 | 1.024 | 0.269 | 0.503 | 0.227 |
| 1.09 | 0.966 | 0.271 | 0.497 | 0.391 |
| 1.44 | 0.916 | 0.268 | 0.490 | 0.585 |
| 1.78 | 0.874 | 0.256 | 0.483 | 0.739 |
| 2.10 | 0.842 | 0.223 | 0.479 | 0.836 |
| 2.42 | 0.827 | 0.171 | 0.478 | 0.879 |
| 2.99 | 0.818 | 0.090 | 0.475 | 0.840 |

Hop 27 takes the ion from the site of atom 35 in cell [1 0 0] to that of atom 34. At the highest image its neighbours are Mo at 1.88, Mo at 1.88, H at 1.93, H at 2.03, Mo at 2.42, Mo at 2.51 Å. The tries that converged had saddles at 0.889, 0.889 and 0.889 eV.

| Path (Å) | x | y | z | Energy (eV) |
| --- | --- | --- | --- | --- |
| 0.00 | 1.140 | 0.320 | 0.289 | 0.127 |
| 0.40 | 1.139 | 0.291 | 0.289 | 0.138 |
| 0.80 | 1.141 | 0.229 | 0.293 | 0.236 |
| 1.21 | 1.139 | 0.162 | 0.300 | 0.434 |
| 1.63 | 1.128 | 0.101 | 0.308 | 0.663 |
| 2.05 | 1.095 | 0.051 | 0.315 | 0.820 |
| 2.46 | 1.030 | 0.026 | 0.317 | 0.889 |
| 2.75 | 0.975 | 0.021 | 0.319 | 0.854 |
| 3.05 | 0.946 | 0.017 | 0.320 | 0.842 |

Hop 28 takes the ion from the site of atom 35 in cell [0 0 0] to that of atom 33. At the highest image its neighbours are Mo at 1.88, Mo at 1.88, H at 1.93, H at 2.03, Mo at 2.43, Mo at 2.50 Å. The tries that converged had saddles at 0.891, 0.891 and 0.891 eV.

| Path (Å) | x | y | z | Energy (eV) |
| --- | --- | --- | --- | --- |
| 0.00 | 0.142 | 0.317 | 0.289 | 0.129 |
| 0.37 | 0.142 | 0.331 | 0.289 | 0.132 |
| 0.74 | 0.139 | 0.383 | 0.291 | 0.190 |
| 1.10 | 0.137 | 0.441 | 0.296 | 0.332 |
| 1.47 | 0.140 | 0.494 | 0.303 | 0.530 |
| 1.83 | 0.151 | 0.540 | 0.310 | 0.713 |
| 2.18 | 0.183 | 0.577 | 0.316 | 0.836 |
| 2.53 | 0.240 | 0.596 | 0.317 | 0.891 |
| 3.07 | 0.324 | 0.604 | 0.320 | 0.846 |

Hop 29 takes the ion from the site of atom 44 in cell [0 −1 0] to that of atom 34. At the highest image its neighbours are Mo at 1.88, Mo at 1.88, H at 1.93, H at 2.03, Mo at 2.42, Mo at 2.47 Å. The tries that converged had saddles at 0.877, 0.878 and 0.878 eV.

| Path (Å) | x | y | z | Energy (eV) |
| --- | --- | --- | --- | --- |
| 0.00 | 0.641 | -0.179 | 0.288 | 0.127 |
| 0.37 | 0.657 | -0.180 | 0.289 | 0.134 |
| 0.73 | 0.714 | -0.184 | 0.292 | 0.204 |
| 1.09 | 0.771 | -0.187 | 0.297 | 0.353 |
| 1.44 | 0.822 | -0.184 | 0.304 | 0.545 |
| 1.79 | 0.867 | -0.173 | 0.311 | 0.717 |
| 2.13 | 0.903 | -0.142 | 0.316 | 0.827 |
| 2.48 | 0.921 | -0.087 | 0.318 | 0.877 |
| 2.99 | 0.928 | -0.005 | 0.320 | 0.837 |

Hop 30 takes the ion from the site of atom 44 in cell [0 0 0] to that of atom 33. At the highest image its neighbours are Mo at 1.88, Mo at 1.88, H at 1.93, H at 2.02, Mo at 2.41, Mo at 2.49 Å. The tries that converged had saddles at 0.875, 0.876 and 0.876 eV.

| Path (Å) | x | y | z | Energy (eV) |
| --- | --- | --- | --- | --- |
| 0.00 | 0.641 | 0.816 | 0.288 | 0.127 |
| 0.37 | 0.623 | 0.815 | 0.289 | 0.136 |
| 0.75 | 0.565 | 0.817 | 0.292 | 0.212 |
| 1.11 | 0.504 | 0.817 | 0.297 | 0.371 |
| 1.46 | 0.450 | 0.811 | 0.304 | 0.564 |
| 1.80 | 0.405 | 0.796 | 0.311 | 0.726 |
| 2.14 | 0.369 | 0.762 | 0.316 | 0.829 |
| 2.49 | 0.352 | 0.705 | 0.318 | 0.875 |
| 3.02 | 0.345 | 0.624 | 0.320 | 0.838 |

Hop 31 takes the ion from the site of atom 41 in cell [0 0 0] to that of atom 40. At the highest image its neighbours are Mo at 1.88, Mo at 1.88, H at 1.93, H at 2.03, Mo at 2.42, Mo at 2.51 Å. The tries that converged had saddles at 0.893, 0.894 and 0.893 eV.

| Path (Å) | x | y | z | Energy (eV) |
| --- | --- | --- | --- | --- |
| 0.00 | 0.423 | 0.481 | 0.475 | 0.849 |
| 0.55 | 0.504 | 0.489 | 0.478 | 0.893 |
| 0.91 | 0.562 | 0.508 | 0.480 | 0.842 |
| 1.26 | 0.595 | 0.544 | 0.485 | 0.720 |
| 1.61 | 0.606 | 0.589 | 0.492 | 0.545 |
| 1.95 | 0.609 | 0.640 | 0.498 | 0.355 |
| 2.30 | 0.607 | 0.694 | 0.503 | 0.209 |
| 2.66 | 0.605 | 0.746 | 0.506 | 0.138 |
| 3.02 | 0.605 | 0.767 | 0.507 | 0.129 |

Hop 32 takes the ion from the site of atom 40 in cell [−1 0 0] to that of atom 36. At the highest image its neighbours are Mo at 1.75, H at 1.76, H at 2.32, H at 2.41, Mo at 2.46, H at 2.49 Å. The tries that converged had saddles at 1.183, 1.182 and 1.182 eV.

| Path (Å) | x | y | z | Energy (eV) |
| --- | --- | --- | --- | --- |
| 0.00 | -0.394 | 0.766 | 0.507 | 0.011 |
| 0.41 | -0.384 | 0.775 | 0.508 | 0.011 |
| 0.83 | -0.322 | 0.792 | 0.513 | 0.270 |
| 1.26 | -0.240 | 0.785 | 0.519 | 0.733 |
| 1.69 | -0.155 | 0.783 | 0.522 | 1.063 |
| 2.12 | -0.074 | 0.786 | 0.522 | 1.182 |
| 2.51 | -0.004 | 0.793 | 0.519 | 1.011 |
| 2.89 | 0.076 | 0.773 | 0.518 | 0.848 |
| 3.27 | 0.100 | 0.758 | 0.517 | 0.851 |

Hop 33 takes the ion from the site of atom 43 in cell [−1 0 0] to that of atom 35. At the highest image its neighbours are H at 1.75, Mo at 1.75, H at 2.32, H at 2.38, H at 2.42, Mo at 2.47 Å. The tries that converged had saddles at 1.185, 1.184 and 1.183 eV.

| Path (Å) | x | y | z | Energy (eV) |
| --- | --- | --- | --- | --- |
| 0.00 | -0.352 | 0.327 | 0.278 | 0.848 |
| 0.50 | -0.267 | 0.289 | 0.277 | 0.947 |
| 1.01 | -0.174 | 0.295 | 0.273 | 1.183 |
| 1.36 | -0.105 | 0.298 | 0.273 | 1.088 |
| 1.72 | -0.036 | 0.298 | 0.275 | 0.847 |
| 2.07 | 0.031 | 0.294 | 0.279 | 0.500 |
| 2.43 | 0.097 | 0.292 | 0.284 | 0.126 |
| 2.79 | 0.139 | 0.314 | 0.288 | 0.003 |
| 3.18 | 0.141 | 0.318 | 0.288 | 0.009 |

Hop 34 takes the ion from the site of atom 44 in cell [0 0 0] to that of atom 43. At the highest image its neighbours are Mo at 1.75, H at 1.75, H at 2.32, H at 2.42, H at 2.43, Mo at 2.48 Å. The tries that converged had saddles at 1.181, 1.175 and 1.179 eV.

| Path (Å) | x | y | z | Energy (eV) |
| --- | --- | --- | --- | --- |
| 0.00 | 0.644 | 0.816 | 0.288 | 0.009 |
| 0.95 | 0.646 | 0.811 | 0.287 | 0.006 |
| 1.93 | 0.650 | 0.812 | 0.286 | 0.018 |
| 2.94 | 0.651 | 0.816 | 0.287 | 0.001 |
| 3.95 | 0.611 | 0.707 | 0.280 | 0.516 |
| 4.96 | 0.619 | 0.507 | 0.274 | 1.175 |
| 5.48 | 0.614 | 0.411 | 0.277 | 0.932 |
| 5.99 | 0.652 | 0.324 | 0.278 | 0.827 |
| 6.52 | 0.647 | 0.326 | 0.278 | 0.841 |

Hop 35 takes the ion from the site of atom 39 in cell [0 0 0] to that of atom 36. At the highest image its neighbours are Mo at 1.75, H at 1.76, H at 2.32, H at 2.43, H at 2.43, Mo at 2.49 Å. The tries that converged had saddles at 1.179, 1.179 and 1.179 eV.

| Path (Å) | x | y | z | Energy (eV) |
| --- | --- | --- | --- | --- |
| 0.00 | 0.104 | 0.269 | 0.507 | 0.011 |
| 0.40 | 0.107 | 0.277 | 0.508 | 0.006 |
| 0.82 | 0.131 | 0.330 | 0.512 | 0.215 |
| 1.25 | 0.125 | 0.410 | 0.518 | 0.684 |
| 1.68 | 0.123 | 0.493 | 0.521 | 1.035 |
| 2.11 | 0.126 | 0.576 | 0.522 | 1.179 |
| 2.49 | 0.134 | 0.644 | 0.519 | 1.038 |
| 2.87 | 0.117 | 0.723 | 0.517 | 0.848 |
| 3.24 | 0.096 | 0.759 | 0.517 | 0.841 |

Hop 36 takes the ion from the site of atom 39 in cell [0 1 0] to that of atom 36. At the highest image its neighbours are Mo at 1.75, H at 1.78, H at 2.29, H at 2.42, Mo at 2.50, H at 2.69 Å. The tries that converged had saddles at 1.172, 1.176 and 1.172 eV.

| Path (Å) | x | y | z | Energy (eV) |
| --- | --- | --- | --- | --- |
| 0.00 | 0.106 | 1.266 | 0.507 | 0.012 |
| 0.45 | 0.108 | 1.261 | 0.508 | 0.004 |
| 0.89 | 0.084 | 1.202 | 0.513 | 0.211 |
| 1.32 | 0.088 | 1.119 | 0.519 | 0.673 |
| 1.75 | 0.089 | 1.033 | 0.522 | 1.021 |
| 2.19 | 0.086 | 0.948 | 0.522 | 1.172 |
| 2.57 | 0.077 | 0.883 | 0.519 | 1.035 |
| 2.96 | 0.095 | 0.803 | 0.518 | 0.845 |
| 3.35 | 0.111 | 0.771 | 0.517 | 0.841 |

Hop 37 takes the ion from the site of atom 44 in cell [0 −1 0] to that of atom 43. At the highest image its neighbours are Mo at 1.75, H at 1.77, H at 2.31, H at 2.42, Mo at 2.48, H at 2.58 Å. The tries that converged had saddles at 1.166, 1.164 and 1.164 eV.

| Path (Å) | x | y | z | Energy (eV) |
| --- | --- | --- | --- | --- |
| 0.00 | 0.641 | -0.181 | 0.288 | 0.011 |
| 0.47 | 0.643 | -0.177 | 0.288 | 0.000 |
| 0.92 | 0.666 | -0.113 | 0.282 | 0.230 |
| 1.36 | 0.662 | -0.028 | 0.276 | 0.700 |
| 1.80 | 0.662 | 0.058 | 0.273 | 1.034 |
| 2.22 | 0.665 | 0.139 | 0.273 | 1.164 |
| 2.64 | 0.672 | 0.212 | 0.276 | 0.990 |
| 3.06 | 0.645 | 0.300 | 0.278 | 0.830 |
| 3.49 | 0.635 | 0.312 | 0.278 | 0.837 |

Hop 38 takes the ion from the site of atom 40 in cell [0 0 0] to that of atom 36. At the highest image its neighbours are Mo at 1.75, H at 1.77, H at 2.31, H at 2.41, Mo at 2.47, H at 2.55 Å. The tries that converged had saddles at 1.173, 1.176 and 1.176 eV.

| Path (Å) | x | y | z | Energy (eV) |
| --- | --- | --- | --- | --- |
| 0.00 | 0.605 | 0.764 | 0.507 | 0.019 |
| 0.48 | 0.600 | 0.766 | 0.507 | 0.005 |
| 0.96 | 0.568 | 0.745 | 0.510 | 0.083 |
| 1.46 | 0.473 | 0.746 | 0.517 | 0.588 |
| 1.96 | 0.374 | 0.748 | 0.522 | 1.006 |
| 2.46 | 0.280 | 0.744 | 0.522 | 1.173 |
| 2.91 | 0.198 | 0.738 | 0.519 | 0.969 |
| 3.37 | 0.105 | 0.774 | 0.517 | 0.840 |
| 3.83 | 0.108 | 0.773 | 0.517 | 0.850 |

Hop 39 takes the ion from the site of atom 43 in cell [0 0 0] to that of atom 35. At the highest image its neighbours are Mo at 1.75, H at 1.77, H at 2.31, H at 2.41, Mo at 2.46, H at 2.58 Å. The tries that converged had saddles at 1.169, 1.172 and 1.173 eV.

| Path (Å) | x | y | z | Energy (eV) |
| --- | --- | --- | --- | --- |
| 0.00 | 0.638 | 0.312 | 0.278 | 0.846 |
| 0.38 | 0.611 | 0.332 | 0.278 | 0.847 |
| 0.76 | 0.533 | 0.350 | 0.276 | 1.014 |
| 1.14 | 0.467 | 0.343 | 0.273 | 1.169 |
| 1.54 | 0.390 | 0.340 | 0.273 | 1.057 |
| 1.96 | 0.306 | 0.340 | 0.276 | 0.755 |
| 2.39 | 0.223 | 0.345 | 0.281 | 0.310 |
| 2.82 | 0.153 | 0.332 | 0.287 | 0.011 |
| 3.24 | 0.141 | 0.319 | 0.288 | 0.008 |

Hop 40 takes the ion from the site of atom 44 in cell [−1 0 0] to that of atom 35. At the highest image its neighbours are Mo at 1.76, H at 2.27, H at 2.28, H at 2.39, H at 2.44, Mo at 2.74 Å. The tries that converged had saddles at 1.600, 1.601 and 1.602 eV.

| Path (Å) | x | y | z | Energy (eV) |
| --- | --- | --- | --- | --- |
| 0.00 | -0.354 | 0.819 | 0.288 | 0.848 |
| 0.43 | -0.314 | 0.807 | 0.288 | 0.858 |
| 0.86 | -0.224 | 0.764 | 0.288 | 1.057 |
| 1.27 | -0.141 | 0.691 | 0.285 | 1.447 |
| 1.67 | -0.064 | 0.615 | 0.284 | 1.600 |
| 2.08 | 0.014 | 0.535 | 0.285 | 1.439 |
| 2.50 | 0.088 | 0.451 | 0.288 | 1.042 |
| 2.93 | 0.132 | 0.360 | 0.288 | 0.846 |
| 3.37 | 0.143 | 0.321 | 0.287 | 0.841 |

Hop 41 takes the ion from the site of atom 40 in cell [−1 0 0] to that of atom 39. At the highest image its neighbours are Mo at 1.76, H at 2.28, H at 2.28, H at 2.42, H at 2.44, Mo at 2.74 Å. The tries that converged had saddles at 1.607, 1.604 and 1.605 eV.

| Path (Å) | x | y | z | Energy (eV) |
| --- | --- | --- | --- | --- |
| 0.00 | -0.397 | 0.761 | 0.508 | 0.837 |
| 0.51 | -0.365 | 0.675 | 0.507 | 0.926 |
| 1.02 | -0.284 | 0.568 | 0.509 | 1.367 |
| 1.52 | -0.189 | 0.472 | 0.511 | 1.604 |
| 1.86 | -0.124 | 0.407 | 0.510 | 1.494 |
| 2.20 | -0.056 | 0.344 | 0.508 | 1.180 |
| 2.56 | 0.019 | 0.294 | 0.507 | 0.921 |
| 2.92 | 0.091 | 0.270 | 0.508 | 0.843 |
| 3.30 | 0.099 | 0.268 | 0.508 | 0.850 |

Hop 42 takes the ion from the site of atom 40 in cell [0 −1 0] to that of atom 39. At the highest image its neighbours are Mo at 1.76, H at 2.29, H at 2.30, H at 2.34, H at 2.43, Mo at 2.74 Å. The tries that converged had saddles at 1.604, 1.603 and 1.602 eV.

| Path (Å) | x | y | z | Energy (eV) |
| --- | --- | --- | --- | --- |
| 0.00 | 0.607 | -0.226 | 0.508 | 0.841 |
| 0.40 | 0.606 | -0.236 | 0.507 | 0.835 |
| 0.80 | 0.586 | -0.167 | 0.507 | 0.876 |
| 1.19 | 0.535 | -0.083 | 0.508 | 1.124 |
| 1.58 | 0.465 | -0.009 | 0.511 | 1.479 |
| 1.94 | 0.394 | 0.062 | 0.512 | 1.602 |
| 2.48 | 0.292 | 0.165 | 0.509 | 1.323 |
| 3.01 | 0.180 | 0.244 | 0.508 | 0.903 |
| 3.52 | 0.110 | 0.269 | 0.508 | 0.850 |

Hop 43 takes the ion from the site of atom 44 in cell [0 −1 0] to that of atom 35. At the highest image its neighbours are Mo at 1.76, H at 2.28, H at 2.29, H at 2.43, H at 2.53, Mo at 2.74 Å. The tries that converged had saddles at 1.602, 1.604 and 1.599 eV.

| Path (Å) | x | y | z | Energy (eV) |
| --- | --- | --- | --- | --- |
| 0.00 | 0.636 | -0.183 | 0.288 | 0.847 |
| 0.56 | 0.575 | -0.162 | 0.288 | 0.882 |
| 1.12 | 0.455 | -0.082 | 0.286 | 1.303 |
| 1.68 | 0.350 | 0.025 | 0.284 | 1.599 |
| 2.12 | 0.266 | 0.108 | 0.285 | 1.419 |
| 2.54 | 0.191 | 0.194 | 0.288 | 1.016 |
| 2.95 | 0.150 | 0.280 | 0.288 | 0.841 |
| 3.35 | 0.142 | 0.308 | 0.288 | 0.830 |
| 3.73 | 0.139 | 0.313 | 0.288 | 0.840 |

Hop 44 takes the ion from the site of atom 22 in cell [0 0 0] to that of atom 1. At the highest image its neighbours are H at 0.93, H at 0.93, H at 2.56, H at 2.63, H at 2.84, H at 3.10 Å. The tries that converged had saddles at 2.675, 2.677 and 2.677 eV.

| Path (Å) | x | y | z | Energy (eV) |
| --- | --- | --- | --- | --- |
| 0.00 | 0.284 | 0.807 | 0.058 | 2.288 |
| 0.59 | 0.355 | 0.771 | 0.066 | 2.288 |
| 1.18 | 0.435 | 0.758 | 0.065 | 2.372 |
| 1.77 | 0.513 | 0.716 | 0.068 | 2.675 |
| 2.20 | 0.571 | 0.686 | 0.070 | 2.440 |
| 2.64 | 0.615 | 0.658 | 0.073 | 2.318 |
| 3.08 | 0.669 | 0.600 | 0.080 | 2.288 |
| 3.52 | 0.744 | 0.535 | 0.083 | 2.280 |
| 3.97 | 0.825 | 0.477 | 0.084 | 2.286 |

Hop 45 takes the ion from the site of atom 42 in cell [0 0 0] to that of atom 1. At the highest image its neighbours are H at 0.92, H at 0.94, H at 2.66, H at 2.77, H at 2.83, H at 2.93 Å. The tries that converged had saddles at 2.683, 2.687 and 2.682 eV.

| Path (Å) | x | y | z | Energy (eV) |
| --- | --- | --- | --- | --- |
| 0.00 | 0.852 | 0.545 | 0.174 | 2.290 |
| 0.45 | 0.833 | 0.552 | 0.164 | 2.288 |
| 0.90 | 0.837 | 0.536 | 0.154 | 2.316 |
| 1.35 | 0.837 | 0.534 | 0.147 | 2.436 |
| 1.79 | 0.842 | 0.537 | 0.138 | 2.682 |
| 2.37 | 0.846 | 0.543 | 0.126 | 2.389 |
| 2.93 | 0.832 | 0.552 | 0.115 | 2.307 |
| 3.49 | 0.826 | 0.504 | 0.101 | 2.295 |
| 4.04 | 0.841 | 0.464 | 0.086 | 2.301 |

Hop 46 takes the ion from the site of atom 42 in cell [−1 0 0] to that of atom 3. At the highest image its neighbours are H at 0.93, H at 0.93, H at 2.76, H at 2.77, H at 3.03, H at 3.14 Å. The tries that converged had saddles at 2.679, 2.678 and 2.678 eV.

| Path (Å) | x | y | z | Energy (eV) |
| --- | --- | --- | --- | --- |
| 0.00 | -0.135 | 0.549 | 0.175 | 2.301 |
| 0.44 | -0.093 | 0.576 | 0.184 | 2.302 |
| 0.87 | -0.069 | 0.596 | 0.196 | 2.310 |
| 1.30 | -0.043 | 0.631 | 0.201 | 2.334 |
| 1.73 | -0.022 | 0.656 | 0.204 | 2.453 |
| 2.15 | 0.007 | 0.685 | 0.207 | 2.678 |
| 2.71 | 0.045 | 0.722 | 0.208 | 2.385 |
| 3.27 | 0.078 | 0.754 | 0.214 | 2.301 |
| 3.83 | 0.115 | 0.796 | 0.220 | 2.302 |

Hop 47 takes the ion from the site of atom 22 in cell [1 0 0] to that of atom 5. At the highest image its neighbours are H at 0.93, H at 0.93, H at 2.85, H at 2.94, H at 2.96, H at 3.02 Å. The tries that converged had saddles at 2.669, 2.668 and 2.665 eV.

| Path (Å) | x | y | z | Energy (eV) |
| --- | --- | --- | --- | --- |
| 0.00 | 1.274 | 0.803 | 0.057 | 2.286 |
| 0.48 | 1.223 | 0.790 | 0.069 | 2.285 |
| 0.96 | 1.144 | 0.792 | 0.074 | 2.290 |
| 1.44 | 1.084 | 0.764 | 0.070 | 2.305 |
| 1.92 | 1.057 | 0.734 | 0.069 | 2.414 |
| 2.40 | 1.025 | 0.699 | 0.071 | 2.665 |
| 3.02 | 0.982 | 0.656 | 0.074 | 2.354 |
| 3.63 | 0.947 | 0.632 | 0.080 | 2.287 |
| 4.25 | 0.898 | 0.584 | 0.077 | 2.287 |

Hop 48 takes the ion from the site of atom 43 in cell [0 0 0] to that of atom 38. At the highest image its neighbours are Mo at 1.86, Mo at 1.86, H at 1.95, H at 1.95, H at 2.46, H at 2.46 Å. The tries that converged had saddles at 2.297, 2.297 and 2.296 eV.

| Path (Å) | x | y | z | Energy (eV) |
| --- | --- | --- | --- | --- |
| 0.00 | 0.643 | 0.320 | 0.277 | 2.296 |
| 0.87 | 0.644 | 0.321 | 0.276 | 2.287 |
| 1.74 | 0.638 | 0.315 | 0.273 | 1.916 |
| 2.61 | 0.688 | 0.366 | 0.259 | 0.156 |
| 3.47 | 0.704 | 0.388 | 0.256 | 0.108 |
| 4.34 | 0.713 | 0.405 | 0.236 | 0.148 |
| 5.20 | 0.727 | 0.418 | 0.218 | 0.039 |
| 6.07 | 0.770 | 0.442 | 0.206 | 0.000 |
| 6.94 | 0.807 | 0.484 | 0.198 | 0.008 |

Hop 49 takes the ion from the site of atom 25 in cell [0 −1 0] to that of atom 23. At the highest image its neighbours are H at 0.93, H at 0.93, H at 2.88, H at 2.91, H at 2.96, H at 2.97 Å. The tries that converged had saddles at 2.677, 2.681 and 2.673 eV.

| Path (Å) | x | y | z | Energy (eV) |
| --- | --- | --- | --- | --- |
| 0.00 | 0.151 | -0.064 | 0.041 | 2.288 |
| 0.56 | 0.215 | -0.038 | 0.030 | 2.286 |
| 1.12 | 0.306 | -0.026 | 0.029 | 2.295 |
| 1.69 | 0.358 | 0.003 | 0.031 | 2.375 |
| 2.27 | 0.394 | 0.045 | 0.028 | 2.673 |
| 2.73 | 0.425 | 0.079 | 0.025 | 2.415 |
| 3.20 | 0.451 | 0.101 | 0.023 | 2.302 |
| 3.68 | 0.490 | 0.126 | 0.018 | 2.280 |
| 4.16 | 0.530 | 0.154 | 0.020 | 2.285 |

Hop 50 takes the ion from the site of atom 18 in cell [−1 0 0] to that of atom 17. At the highest image its neighbours are H at 0.92, H at 0.94, H at 2.74, H at 2.79, H at 2.92, H at 2.93 Å. The tries that converged had saddles at 2.685, 2.679 and 2.680 eV.

| Path (Å) | x | y | z | Energy (eV) |
| --- | --- | --- | --- | --- |
| 0.00 | -0.022 | 0.561 | 0.602 | 2.299 |
| 0.55 | 0.046 | 0.585 | 0.609 | 2.299 |
| 1.10 | 0.074 | 0.641 | 0.618 | 2.318 |
| 1.64 | 0.076 | 0.698 | 0.622 | 2.405 |
| 2.18 | 0.112 | 0.735 | 0.624 | 2.679 |
| 2.66 | 0.147 | 0.767 | 0.626 | 2.423 |
| 3.13 | 0.192 | 0.781 | 0.626 | 2.316 |
| 3.61 | 0.251 | 0.798 | 0.629 | 2.299 |
| 4.09 | 0.246 | 0.840 | 0.638 | 2.301 |

Hop 51 takes the ion from the site of atom 29 in cell [1 −1 0] to that of atom 27. At the highest image its neighbours are H at 0.93, H at 0.93, H at 2.65, H at 2.77, H at 2.78, H at 2.78 Å. The tries that converged had saddles at 2.697, 2.697 and 2.699 eV.

| Path (Å) | x | y | z | Energy (eV) |
| --- | --- | --- | --- | --- |
| 0.00 | 1.315 | -0.085 | 0.872 | 2.302 |
| 0.56 | 1.249 | 0.020 | 0.869 | 2.297 |
| 1.12 | 1.161 | 0.117 | 0.864 | 2.313 |
| 1.70 | 1.106 | 0.182 | 0.858 | 2.397 |
| 2.27 | 1.069 | 0.256 | 0.855 | 2.697 |
| 2.71 | 1.040 | 0.317 | 0.853 | 2.447 |
| 3.15 | 1.018 | 0.366 | 0.852 | 2.325 |
| 3.60 | 0.992 | 0.439 | 0.852 | 2.301 |
| 4.05 | 0.954 | 0.498 | 0.848 | 2.302 |

Hop 52 takes the ion from the site of atom 19 in cell [0 0 0] to that of atom 18. At the highest image its neighbours are H at 0.93, H at 0.93, H at 2.72, H at 2.73, H at 2.76, H at 2.78 Å. The tries that converged had saddles at 2.681, 2.679 and 2.683 eV.

| Path (Å) | x | y | z | Energy (eV) |
| --- | --- | --- | --- | --- |
| 0.00 | 0.613 | 0.313 | 0.577 | 2.302 |
| 0.38 | 0.660 | 0.308 | 0.576 | 2.298 |
| 0.76 | 0.683 | 0.328 | 0.582 | 2.307 |
| 1.14 | 0.703 | 0.348 | 0.585 | 2.343 |
| 1.52 | 0.722 | 0.368 | 0.587 | 2.472 |
| 1.90 | 0.751 | 0.396 | 0.588 | 2.679 |
| 2.63 | 0.799 | 0.442 | 0.593 | 2.362 |
| 3.35 | 0.892 | 0.478 | 0.594 | 2.308 |
| 4.07 | 0.962 | 0.552 | 0.600 | 2.303 |

Hop 53 takes the ion from the site of atom 31 in cell [0 0 0] to that of atom 30. At the highest image its neighbours are H at 0.93, H at 0.93, H at 2.76, H at 2.81, H at 2.83, H at 2.91 Å. The tries that converged had saddles at 2.700, 2.701 and 2.701 eV.

| Path (Å) | x | y | z | Energy (eV) |
| --- | --- | --- | --- | --- |
| 0.00 | 0.178 | 0.881 | 0.875 | 2.301 |
| 0.47 | 0.237 | 0.788 | 0.879 | 2.300 |
| 0.92 | 0.317 | 0.708 | 0.881 | 2.310 |
| 1.37 | 0.373 | 0.644 | 0.887 | 2.334 |
| 1.82 | 0.401 | 0.600 | 0.891 | 2.456 |
| 2.26 | 0.430 | 0.541 | 0.893 | 2.700 |
| 2.83 | 0.464 | 0.468 | 0.897 | 2.391 |
| 3.39 | 0.499 | 0.387 | 0.897 | 2.305 |
| 3.96 | 0.550 | 0.290 | 0.899 | 2.302 |

Hop 54 takes the ion from the site of atom 32 in cell [0 −1 0] to that of atom 14. At the highest image its neighbours are H at 0.93, H at 0.93, H at 2.62, H at 2.64, H at 2.66, H at 2.95 Å. The tries that converged had saddles at 2.700, 2.700 and 2.702 eV.

| Path (Å) | x | y | z | Energy (eV) |
| --- | --- | --- | --- | --- |
| 0.00 | 0.864 | -0.366 | 0.829 | 2.296 |
| 0.46 | 0.824 | -0.305 | 0.825 | 2.296 |
| 0.92 | 0.802 | -0.231 | 0.823 | 2.319 |
| 1.39 | 0.788 | -0.178 | 0.821 | 2.441 |
| 1.84 | 0.762 | -0.118 | 0.818 | 2.700 |
| 2.37 | 0.732 | -0.049 | 0.814 | 2.414 |
| 2.90 | 0.691 | 0.006 | 0.809 | 2.314 |
| 3.45 | 0.621 | 0.088 | 0.801 | 2.296 |
| 3.99 | 0.550 | 0.186 | 0.794 | 2.298 |

Hop 55 takes the ion from the site of atom 13 in cell [−1 0 0] to that of atom 9. At the highest image its neighbours are H at 0.93, H at 0.93, H at 2.62, H at 2.85, H at 2.86, H at 2.96 Å. The tries that converged had saddles at 2.686, 2.686 and 2.688 eV.

| Path (Å) | x | y | z | Energy (eV) |
| --- | --- | --- | --- | --- |
| 0.00 | -0.065 | 0.652 | 0.722 | 2.294 |
| 0.46 | -0.036 | 0.677 | 0.729 | 2.292 |
| 0.90 | 0.016 | 0.690 | 0.733 | 2.316 |
| 1.35 | 0.046 | 0.710 | 0.736 | 2.437 |
| 1.80 | 0.078 | 0.740 | 0.738 | 2.686 |
| 2.33 | 0.114 | 0.777 | 0.740 | 2.406 |
| 2.88 | 0.121 | 0.834 | 0.745 | 2.307 |
| 3.42 | 0.152 | 0.875 | 0.757 | 2.293 |
| 3.97 | 0.214 | 0.901 | 0.768 | 2.294 |

Hop 56 takes the ion from the site of atom 15 in cell [0 −1 0] to that of atom 14. At the highest image its neighbours are H at 0.93, H at 0.93, H at 2.65, H at 2.74, H at 2.84, H at 2.92 Å. The tries that converged had saddles at 2.688, 2.690 and 2.692 eV.

| Path (Å) | x | y | z | Energy (eV) |
| --- | --- | --- | --- | --- |
| 0.00 | 0.312 | -0.099 | 0.747 | 2.296 |
| 0.56 | 0.357 | -0.048 | 0.757 | 2.296 |
| 1.12 | 0.360 | 0.016 | 0.770 | 2.308 |
| 1.68 | 0.393 | 0.047 | 0.776 | 2.394 |
| 2.24 | 0.435 | 0.077 | 0.779 | 2.688 |
| 2.71 | 0.470 | 0.106 | 0.782 | 2.427 |
| 3.18 | 0.499 | 0.129 | 0.784 | 2.309 |
| 3.65 | 0.535 | 0.164 | 0.787 | 2.290 |
| 4.12 | 0.534 | 0.206 | 0.794 | 2.296 |

Hop 57 takes the ion from the site of atom 36 in cell [1 0 0] to that of atom 18. At the highest image its neighbours are Mo at 1.86, Mo at 1.86, H at 1.95, H at 1.95, H at 2.46, H at 2.46 Å. The tries that converged had saddles at 2.301, 2.301 and 2.302 eV.

| Path (Å) | x | y | z | Energy (eV) |
| --- | --- | --- | --- | --- |
| 0.00 | 1.103 | 0.765 | 0.518 | 2.301 |
| 0.87 | 1.104 | 0.764 | 0.519 | 2.290 |
| 1.76 | 1.110 | 0.770 | 0.522 | 1.968 |
| 2.64 | 1.062 | 0.720 | 0.536 | 0.163 |
| 3.52 | 1.019 | 0.705 | 0.541 | 0.112 |
| 4.42 | 1.006 | 0.696 | 0.562 | 0.136 |
| 5.31 | 1.006 | 0.675 | 0.580 | 0.036 |
| 6.19 | 1.014 | 0.592 | 0.590 | 0.005 |
| 7.07 | 0.972 | 0.561 | 0.601 | 0.010 |

Hop 58 takes the ion from the site of atom 16 in cell [1 0 0] to that of atom 13. At the highest image its neighbours are H at 0.93, H at 0.93, H at 2.70, H at 2.72, H at 2.74, H at 2.86 Å. The tries that converged had saddles at 2.690, 2.689 and 2.689 eV.

| Path (Å) | x | y | z | Energy (eV) |
| --- | --- | --- | --- | --- |
| 0.00 | 1.526 | 0.289 | 0.692 | 2.295 |
| 0.60 | 1.431 | 0.350 | 0.695 | 2.298 |
| 1.21 | 1.350 | 0.362 | 0.696 | 2.378 |
| 1.81 | 1.274 | 0.404 | 0.701 | 2.689 |
| 2.26 | 1.214 | 0.433 | 0.704 | 2.451 |
| 2.71 | 1.168 | 0.463 | 0.707 | 2.330 |
| 3.14 | 1.106 | 0.525 | 0.712 | 2.303 |
| 3.58 | 1.030 | 0.591 | 0.717 | 2.292 |
| 4.02 | 0.946 | 0.638 | 0.722 | 2.292 |

Hop 59 takes the ion from the site of atom 28 in cell [0 0 −1] to that of atom 26. At the highest image its neighbours are H at 0.93, H at 0.94, H at 2.63, H at 2.72, H at 2.89, H at 2.93 Å. The tries that converged had saddles at 2.697, 2.701 and 2.700 eV.

| Path (Å) | x | y | z | Energy (eV) |
| --- | --- | --- | --- | --- |
| 0.00 | 0.610 | 0.181 | -0.081 | 2.289 |
| 0.49 | 0.592 | 0.186 | -0.070 | 2.286 |
| 0.97 | 0.572 | 0.207 | -0.058 | 2.309 |
| 1.46 | 0.565 | 0.217 | -0.049 | 2.428 |
| 1.93 | 0.563 | 0.214 | -0.039 | 2.697 |
| 2.51 | 0.562 | 0.206 | -0.028 | 2.394 |
| 3.08 | 0.576 | 0.193 | -0.017 | 2.311 |
| 3.63 | 0.592 | 0.233 | -0.004 | 2.300 |
| 4.18 | 0.586 | 0.274 | 0.012 | 2.300 |

Hop 60 takes the ion from the site of atom 26 in cell [0 0 1] to that of atom 24. At the highest image its neighbours are H at 0.93, H at 0.93, H at 2.68, H at 2.68, H at 2.85, H at 2.91 Å. The tries that converged had saddles at 2.707, 2.706 and 2.706 eV.

| Path (Å) | x | y | z | Energy (eV) |
| --- | --- | --- | --- | --- |
| 0.00 | 0.577 | 0.279 | 1.013 | 2.305 |
| 0.55 | 0.594 | 0.305 | 1.004 | 2.297 |
| 1.09 | 0.648 | 0.336 | 0.999 | 2.313 |
| 1.63 | 0.687 | 0.362 | 0.995 | 2.416 |
| 2.16 | 0.722 | 0.395 | 0.991 | 2.706 |
| 2.73 | 0.756 | 0.433 | 0.985 | 2.399 |
| 3.29 | 0.765 | 0.481 | 0.978 | 2.300 |
| 3.85 | 0.787 | 0.531 | 0.966 | 2.285 |
| 4.42 | 0.840 | 0.557 | 0.955 | 2.290 |

Hop 61 takes the ion from the site of atom 38 in cell [0 0 0] to that of atom 6. At the highest image its neighbours are H at 0.92, H at 0.95, H at 2.60, H at 2.94, H at 2.96, H at 2.99 Å. The tries that converged had saddles at 2.697, 2.698 and 2.697 eV.

| Path (Å) | x | y | z | Energy (eV) |
| --- | --- | --- | --- | --- |
| 0.00 | 0.816 | 0.478 | 0.196 | 2.303 |
| 0.49 | 0.765 | 0.449 | 0.190 | 2.294 |
| 0.98 | 0.721 | 0.420 | 0.181 | 2.301 |
| 1.47 | 0.693 | 0.388 | 0.172 | 2.323 |
| 1.96 | 0.676 | 0.370 | 0.167 | 2.430 |
| 2.46 | 0.647 | 0.342 | 0.162 | 2.697 |
| 3.07 | 0.611 | 0.305 | 0.157 | 2.376 |
| 3.67 | 0.570 | 0.263 | 0.155 | 2.300 |
| 4.28 | 0.553 | 0.207 | 0.146 | 2.297 |

Hop 62 takes the ion from the site of atom 11 in cell [−1 1 0] to that of atom 10. At the highest image its neighbours are H at 0.92, H at 0.94, H at 2.60, H at 2.72, H at 2.74, H at 2.88 Å. The tries that converged had saddles at 2.700, 2.694 and 2.693 eV.

| Path (Å) | x | y | z | Energy (eV) |
| --- | --- | --- | --- | --- |
| 0.00 | -0.349 | 1.203 | 0.674 | 2.301 |
| 0.46 | -0.282 | 1.180 | 0.675 | 2.298 |
| 0.92 | -0.217 | 1.150 | 0.673 | 2.322 |
| 1.38 | -0.167 | 1.124 | 0.671 | 2.440 |
| 1.84 | -0.106 | 1.089 | 0.667 | 2.693 |
| 2.44 | -0.036 | 1.049 | 0.662 | 2.399 |
| 3.04 | 0.051 | 1.027 | 0.658 | 2.316 |
| 3.65 | 0.164 | 1.018 | 0.653 | 2.295 |
| 4.25 | 0.256 | 0.986 | 0.643 | 2.294 |

Hop 63 takes the ion from the site of atom 37 in cell [0 0 0] to that of atom 34. At the highest image its neighbours are Si at 1.60, Mo at 1.65, Mo at 1.65, Mo at 2.47, Mo at 2.48, Si at 2.70 Å. The tries that converged had saddles at 2.134, 2.134 and 2.135 eV.

| Path (Å) | x | y | z | Energy (eV) |
| --- | --- | --- | --- | --- |
| 0.00 | 0.812 | 0.073 | 0.475 | 0.127 |
| 0.74 | 0.874 | 0.014 | 0.457 | 0.526 |
| 1.48 | 0.946 | -0.059 | 0.436 | 0.893 |
| 2.23 | 0.871 | -0.085 | 0.420 | 1.466 |
| 2.96 | 0.799 | -0.028 | 0.398 | 2.134 |
| 3.73 | 0.751 | 0.057 | 0.375 | 1.436 |
| 4.49 | 0.787 | 0.132 | 0.359 | 0.888 |
| 5.26 | 0.872 | 0.062 | 0.337 | 0.474 |
| 6.03 | 0.933 | 0.012 | 0.321 | 0.130 |

A hop's forward barrier is its saddle less its start, and its backward one the saddle less its end. The last column is the furthest that any other atom ends from where it began, which is large when the hop rearranges its surroundings.

| Hop | Length (Å) | Start (eV) | Saddle (eV) | End (eV) | Forward (eV) | Back (eV) | Steps | Others move (Å) |
| --- | --- | --- | --- | --- | --- | --- | --- | --- |
| 1 | 0.74 | 2.286 | 2.286 | 2.285 | 0.000 | 0.001 | 31 | 0.09 |
| 2 | 0.74 | 2.301 | ends merged | 2.301 |  |  |  | 0.10 |
| 3 | 0.74 | 2.300 | ends merged | 2.300 |  |  |  | 0.08 |
| 4 | 0.74 | 2.296 | ends merged | 2.296 |  |  |  | 0.10 |
| 5 | 0.74 | 2.288 | ends merged | 2.288 |  |  |  | 0.12 |
| 6 | 0.74 | 2.289 | ends merged | 2.287 |  |  |  | 0.12 |
| 7 | 0.74 | 2.299 | ends merged | 2.298 |  |  |  | 0.09 |
| 8 | 0.74 | 2.293 | ends merged | 2.294 |  |  |  | 0.08 |
| 9 | 0.74 | 2.294 | ends merged | 2.295 |  |  |  | 0.08 |
| 10 | 0.74 | 2.293 | ends merged | 2.293 |  |  |  | 0.08 |
| 11 | 0.74 | 2.300 | ends merged | 2.299 |  |  |  | 0.11 |
| 12 | 0.74 | 2.301 | 2.304 | 2.304 | 0.003 | 0.000 | 31 | 0.08 |
| 13 | 0.74 | 2.296 | ends merged | 2.300 |  |  |  | 0.07 |
| 14 | 0.74 | 2.303 | 2.303 | 2.302 | 0.000 | 0.001 | 31 | 0.08 |
| 15 | 0.74 | 2.293 | ends merged | 2.298 |  |  |  | 0.09 |
| 16 | 0.74 | 2.300 | ends merged | 2.303 |  |  |  | 0.11 |
| 17 | 0.74 | 2.303 | ends merged | 2.303 |  |  |  | 0.08 |
| 18 | 1.95 | 0.009 | 0.129 | 0.129 | 0.120 | 0.000 | 41 | 0.07 |
| 19 | 1.95 | 0.011 | 0.129 | 0.129 | 0.118 | 0.000 | 61 | 0.08 |
| 20 | 1.95 | 0.127 | 0.127 | 0.009 | 0.000 | 0.118 | 81 | 0.08 |
| 21 | 1.95 | 0.126 | 0.126 | 0.009 | 0.000 | 0.118 | 37 | 0.09 |
| 22 | 2.07 | 0.128 | 0.419 | 0.128 | 0.292 | 0.291 | 68 | 0.92 |
| 23 | 2.07 | 0.131 | 0.416 | 0.131 | 0.285 | 0.285 | 41 | 0.90 |
| 24 | 2.33 | 0.841 | 0.879 | 0.131 | 0.037 | 0.748 | 63 | 0.90 |
| 25 | 2.33 | 0.129 | 0.893 | 0.851 | 0.764 | 0.042 | 66 | 0.91 |
| 26 | 2.33 | 0.131 | 0.879 | 0.840 | 0.749 | 0.039 | 74 | 0.87 |
| 27 | 2.33 | 0.127 | 0.889 | 0.842 | 0.762 | 0.046 | 81 | 0.91 |
| 28 | 2.33 | 0.129 | 0.891 | 0.846 | 0.762 | 0.045 | 60 | 0.91 |
| 29 | 2.33 | 0.127 | 0.877 | 0.837 | 0.750 | 0.040 | 67 | 0.88 |
| 30 | 2.33 | 0.127 | 0.875 | 0.838 | 0.749 | 0.038 | 63 | 0.89 |
| 31 | 2.33 | 0.849 | 0.893 | 0.129 | 0.043 | 0.764 | 87 | 0.88 |
| 32 | 2.46 | 0.011 | 1.182 | 0.851 | 1.171 | 0.331 | 86 | 0.15 |
| 33 | 2.46 | 0.848 | 1.183 | 0.009 | 0.335 | 1.174 | 62 | 0.15 |
| 34 | 2.46 | 0.009 | 1.175 | 0.841 | 1.166 | 0.334 | 251 | 0.15 |
| 35 | 2.46 | 0.011 | 1.179 | 0.841 | 1.168 | 0.337 | 72 | 0.16 |
| 36 | 2.46 | 0.012 | 1.172 | 0.841 | 1.159 | 0.331 | 84 | 0.16 |
| 37 | 2.46 | 0.011 | 1.164 | 0.837 | 1.153 | 0.326 | 165 | 0.17 |
| 38 | 2.46 | 0.019 | 1.173 | 0.850 | 1.153 | 0.322 | 151 | 0.15 |
| 39 | 2.46 | 0.846 | 1.169 | 0.008 | 0.323 | 1.161 | 90 | 0.16 |
| 40 | 2.51 | 0.848 | 1.600 | 0.841 | 0.752 | 0.759 | 62 | 0.13 |
| 41 | 2.51 | 0.837 | 1.604 | 0.850 | 0.767 | 0.755 | 75 | 0.14 |
| 42 | 2.51 | 0.841 | 1.602 | 0.850 | 0.761 | 0.752 | 101 | 0.14 |
| 43 | 2.51 | 0.847 | 1.599 | 0.840 | 0.752 | 0.759 | 169 | 0.14 |
| 44 | 2.60 | 2.288 | 2.675 | 2.286 | 0.386 | 0.389 | 103 | 0.17 |
| 45 | 2.62 | 2.290 | 2.682 | 2.301 | 0.392 | 0.380 | 96 | 0.16 |
| 46 | 2.62 | 2.301 | 2.678 | 2.302 | 0.377 | 0.376 | 98 | 0.24 |
| 47 | 2.62 | 2.286 | 2.665 | 2.287 | 0.379 | 0.379 | 100 | 0.22 |
| 48 | 2.63 | 2.296 | 2.296 | 0.008 | 0.000 | 2.288 | 268 | 0.24 |
| 49 | 2.64 | 2.288 | 2.673 | 2.285 | 0.384 | 0.388 | 93 | 0.23 |
| 50 | 2.65 | 2.299 | 2.679 | 2.301 | 0.380 | 0.378 | 101 | 0.25 |
| 51 | 2.66 | 2.302 | 2.697 | 2.302 | 0.395 | 0.395 | 96 | 0.21 |
| 52 | 2.67 | 2.302 | 2.679 | 2.303 | 0.377 | 0.376 | 113 | 0.22 |
| 53 | 2.69 | 2.301 | 2.700 | 2.302 | 0.400 | 0.399 | 84 | 0.24 |
| 54 | 2.69 | 2.296 | 2.700 | 2.298 | 0.404 | 0.402 | 86 | 0.21 |
| 55 | 2.70 | 2.294 | 2.686 | 2.294 | 0.392 | 0.392 | 88 | 0.21 |
| 56 | 2.70 | 2.296 | 2.688 | 2.296 | 0.393 | 0.393 | 96 | 0.23 |
| 57 | 2.70 | 2.301 | 2.301 | 0.010 | 0.000 | 2.291 | 251 | 0.17 |
| 58 | 2.72 | 2.295 | 2.689 | 2.292 | 0.394 | 0.396 | 87 | 0.26 |
| 59 | 2.73 | 2.289 | 2.697 | 2.300 | 0.408 | 0.396 | 103 | 0.19 |
| 60 | 2.76 | 2.305 | 2.706 | 2.290 | 0.401 | 0.416 | 87 | 0.20 |
| 61 | 2.78 | 2.303 | 2.697 | 2.297 | 0.395 | 0.400 | 102 | 0.26 |
| 62 | 2.78 | 2.301 | 2.693 | 2.294 | 0.392 | 0.399 | 116 | 0.21 |
| 63 | 4.37 | 0.127 | 2.134 | 0.130 | 2.007 | 2.004 | 86 | 0.92 |

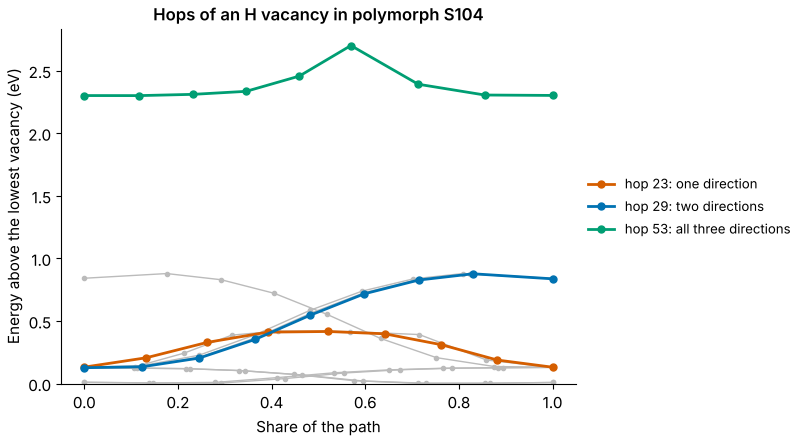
The energy along the ten lowest hops of an H vacancy in polymorph S104, and 1 more that opens a way across, with a point for each image of the band. Those whose ends merged are left out. The coloured ones are those that first open a way across the crystal.

The ends also give a vacancy's energy on each kind of site. Where the lowest and highest differ, the vacancy can relax in more than one way.

| Atoms | Lowest end (eV) | Highest end (eV) |
| --- | --- | --- |
| 43 | 0.008 | 0.011 |
| 36 | 0.009 | 0.019 |
| 33 | 0.126 | 0.129 |
| 34 | 0.127 | 0.128 |
| 37 | 0.129 | 0.131 |
| 41 | 0.129 | 0.131 |
| 44 | 0.837 | 0.841 |
| 39 | 0.837 | 0.841 |
| 35 | 0.842 | 0.848 |
| 40 | 0.849 | 0.851 |
| 25 | 2.285 | 2.285 |
| 22 | 2.286 | 2.287 |
| 5 | 2.286 | 2.287 |
| 23 | 2.288 | 2.288 |
| 26 | 2.288 | 2.290 |
| 1 | 2.288 | 2.290 |
| 16 | 2.292 | 2.293 |
| 9 | 2.293 | 2.294 |
| 11 | 2.293 | 2.294 |
| 2 | 2.293 | 2.293 |
| 13 | 2.294 | 2.295 |
| 15 | 2.294 | 2.296 |
| 8 | 2.294 | 2.294 |
| 14 | 2.296 | 2.296 |
| 38 | 2.296 | 2.297 |
| 7 | 2.296 | 2.296 |
| 32 | 2.298 | 2.298 |
| 6 | 2.298 | 2.303 |
| 27 | 2.299 | 2.302 |
| 17 | 2.299 | 2.299 |
| 28 | 2.300 | 2.300 |
| 30 | 2.300 | 2.301 |
| 42 | 2.300 | 2.302 |
| 10 | 2.300 | 2.301 |
| 3 | 2.300 | 2.301 |
| 31 | 2.301 | 2.302 |
| 21 | 2.301 | 2.301 |
| 18 | 2.301 | 2.302 |
| 29 | 2.301 | 2.302 |
| 12 | 2.303 | 2.303 |
| 4 | 2.303 | 2.303 |
| 19 | 2.303 | 2.303 |
| 20 | 2.303 | 2.303 |
| 24 | 2.304 | 2.305 |

An easy hop may only rattle a vacancy between two sites. So the hops and their copies under the symmetry were added in order of their saddles, until they joined a site to its own image in another cell. That saddle, measured from the lowest vacancy, is the barrier to crossing the crystal.

| Crosses | Barrier (eV) | Set by hop |
| --- | --- | --- |
| along [1 −1 0] | 0.416 | 23 |
| within the (0 0 1) planes | 0.877 | 29 |
| in all three directions | 2.700 | 53 |

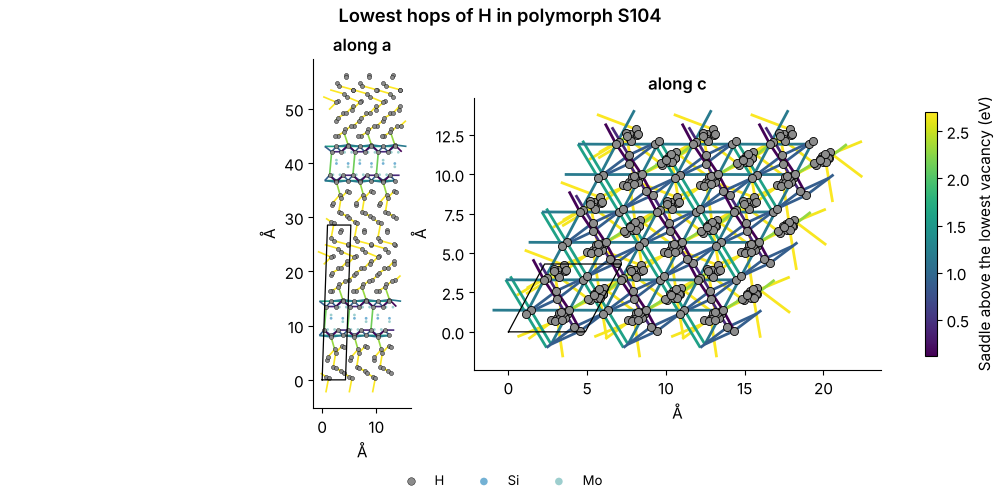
The H sites of polymorph S104 (outlined) and the hops between them whose saddles lie at most 2.70 eV above the lowest vacancy, drawn as straight lines and coloured by that height. They cross the crystal in all three directions. The black outline is the smallest cell (a, b, c = 4.89, 4.89, 28.62 Å; α, β, γ = 87°, 87°, 62°), whose axes needn't be the conventional cell's. Hops that overlap in projection may lie at different depths. Some lines join two sites that share one split vacancy.

A vacancy's strain and charge reach its images, so the limiting hops were found again in 4×4×1 cells (832 sites, 17.2 Å wide). The largest of the changes in a hop's forward barrier, its backward barrier and its saddle's height above the band's lowest point is taken as the error, or 0.01 eV if it's less.

| Hop | The band's energies in the larger box (eV) | Forward and back there (eV) | In the first box (eV) |
| --- | --- | --- | --- |
| 23 | 0.000, 0.006, 0.167, 0.276, 0.265, 0.272, 0.221, 0.038, 0.000 | 0.276, 0.276 | 0.285, 0.285 |
| 29 | 0.000, 0.001, 0.054, 0.199, 0.403, 0.591, 0.707, 0.754, 0.728 | 0.754, 0.026 | 0.750, 0.040 |
| 53 | 0.000, -0.004, 0.004, 0.028, 0.146, 0.385, 0.078, 0.001, 0.002 | 0.385, 0.383 | 0.400, 0.399 |

An H vacancy crosses the crystal along [1 −1 0] over 0.42 ± 0.01 eV, within the (0 0 1) planes over 0.88 ± 0.01 eV and in all three directions over 2.70 ± 0.02 eV. The error is the change in the limiting hop's own barrier in a larger box,
  though a way in more directions may need an earlier row's hop too, and share its error. It leaves out any change in that hop's height above the lowest vacancy, and the potential's own error.

### Diffusion of H with vacancies

A perfect crystal this small has no vacancies, so 8 of its 396 H ions were taken out, the first at random and the rest far from it, and the cell was given a charge of +8. That stands for a doped sample whose dopants don't trap the vacancies. Each run had the lattice of the perfect crystal at its temperature, settled for 5 ps and was followed for 60 ps. D is a sixth of the slope of the mean squared displacement, between a tenth and four tenths of the run, with an error from resampling the ions. A hop is a move of over 1.8 Å in 2 ps. A run counts if under a tenth of the other atoms ended over 2 Å from where they began, and either D is over three times its error with ten ions beyond 2 Å, or over twice its error with five beyond 6 Å.

| Time (ps) | 570 K (Å²) | 810 K (Å²) | 930 K (Å²) | 1050 K (Å²) |
| --- | --- | --- | --- | --- |
| 0.1 | 3.524 | 5.087 | 5.980 | 6.715 |
| 0.2 | 8.417 | 12.456 | 14.790 | 16.781 |
| 0.3 | 13.673 | 20.393 | 24.246 | 27.663 |
| 0.5 | 24.586 | 36.813 | 43.750 | 50.077 |
| 0.8 | 41.191 | 61.829 | 73.560 | 84.466 |
| 1.3 | 68.924 | 104.058 | 124.172 | 143.861 |
| 2.2 | 118.491 | 182.276 | 216.385 | 254.953 |
| 3.6 | 192.766 | 307.743 | 362.843 | 438.855 |
| 6.0 | 317.614 | 529.938 | 624.073 | 773.097 |
| 9.0 | 471.249 | 813.528 | 960.500 | 1197.389 |
| 12.0 | 622.094 | 1104.415 | 1306.277 | 1594.781 |
| 15.0 | 778.513 | 1396.991 | 1634.964 | 1971.489 |
| 18.0 | 940.506 | 1688.832 | 1938.896 | 2355.209 |
| 21.0 | 1103.294 | 1986.787 | 2221.180 | 2713.613 |
| 24.0 | 1263.885 | 2301.592 | 2459.791 | 3062.255 |

The Nernst–Einstein conductivity is σ = n q² D / kT, which takes the ions to move independently. The second conductivity uses the displacement of all the ions together over 5 ps, which includes their correlations but is noisier, and counts hops that are later undone. Where under two ions went beyond 6 Å, the motion may be only local, and both are upper limits.

| T (K) | Hops | Ions beyond 2 Å | Beyond 6 Å | Other atoms moved (%) | D (cm²/s) | Principal values of D (cm²/s) | σ, independent (S/cm) | σ, together (S/cm) |
| --- | --- | --- | --- | --- | --- | --- | --- | --- |
| 570 | 8787 | 312 | 302 | 0 | 8.77e-4 ± 4.24e-5 | 1.57e-3, 1.01e-3, 5.30e-5 | 1.68e2 | 4.12e3 ± 9.95e2 |
| 810 | 9217 | 378 | 351 | 0 | 1.64e-3 ± 7.02e-5 | 2.95e-3, 1.86e-3, 9.67e-5 | 2.11e2 | 7.75e3 ± 1.79e3 |
| 930 | 9534 | 385 | 379 | 0 | 1.72e-3 ± 7.48e-5 | 3.16e-3, 1.87e-3, 1.23e-4 | 1.88e2 | 9.20e3 ± 2.62e3 |
| 1050 | 9928 | 388 | 385 | 0 | 2.12e-3 ± 7.99e-5 | 4.05e-3, 2.14e-3, 1.62e-4 | 2.01e2 | 1.12e4 ± 3.57e3 |

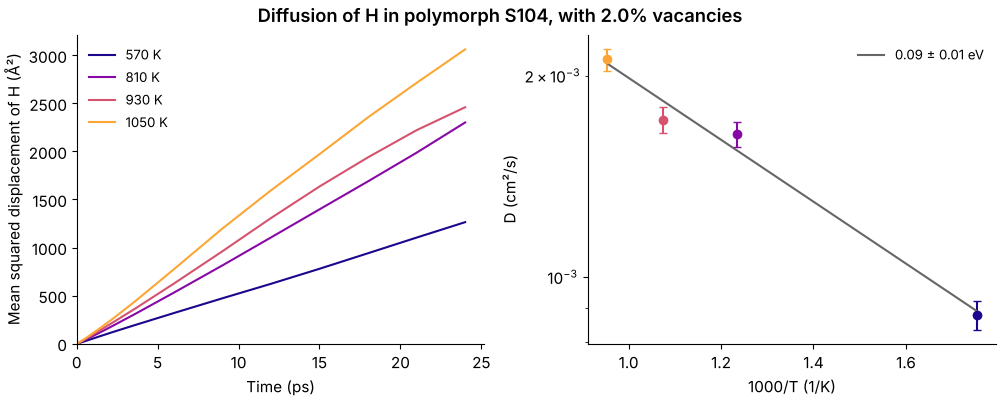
The mean squared displacement of H in polymorph S104 with 2.0% of its sites empty, and its diffusion coefficient against inverse temperature in the runs with a resolved D and an intact framework, with the fitted line.

At 1050 K the slope is 126.9 Å²/ps, so D = 126.9/6 Å²/ps = 2.12 × 10⁻³ cm²/s. There n = 388/7228 Å³ = 5.37 × 10²² cm⁻³, q = e and kT = 0.0905 eV. So σ = 5.37 × 10²² × 1.602 × 10⁻¹⁹ × 2.12 × 10⁻³ / 0.0905 = 2.01 × 10² S/cm.

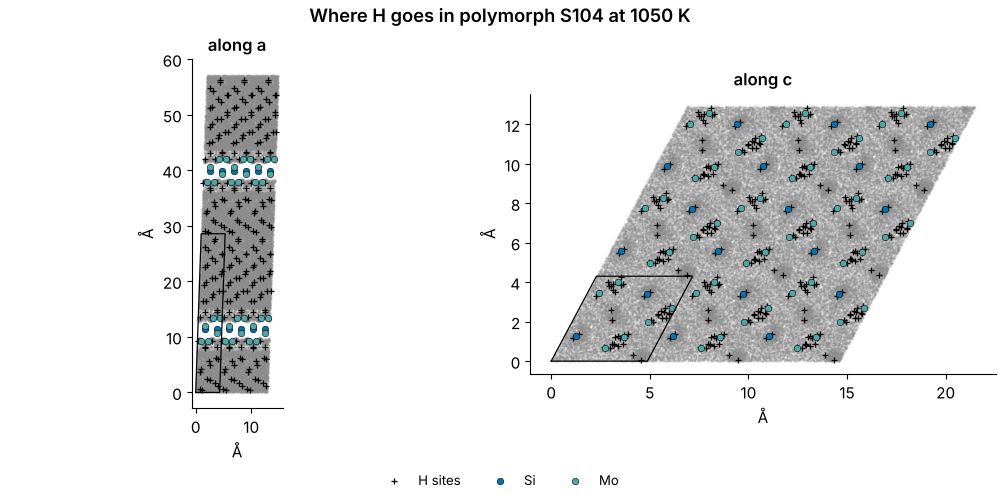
The positions that H took in polymorph S104 at 1050 K (small dots), from 40 frames folded into one cell and repeated. Crosses are its sites at rest, and circles the other atoms.

A line through ln D against 1/kT, for the 4 runs that count and have two ions beyond 6 Å, gives D = 5.8 × 10⁻³ cm²/s × exp(−0.092 eV / kT), with χ² = 2.0 for each degree of freedom. The line's errors come from those of its points, enlarged if they scatter by more.

With 8 vacancies on 396 H sites (2.0%), H has a D of 2.1 × 10⁻³ cm²/s at 1050 K, which by Nernst and Einstein would, if all that move were ions, be a conductivity of 2.0 × 10² S/cm. From the runs at 570, 810, 930 and 1050 K the activation energy is 0.09 ± 0.01 eV. That error takes the ions as independent, and so is too small where few vacancies make all the hops. The runs span too little to carry that line further. The number of vacancies was chosen and not calculated, and an undoped crystal would usually have far fewer and conduct less.

That activation energy is well below the least barrier to crossing, 0.42 eV, so at these temperatures the motion is not simply a vacancy's over the bands found at 0 K.

The potential refused 1 configuration in the runs with vacancies, and what depended on them is left out.

The bands of polymorph S104 start from the undistorted cell, and in molecular dynamics at 300 K the atoms leave this cell's arrangement (mean order 0.18), and 306 of 468 move over 2 Å once the run has settled.

34 of H's 44 sites are in H₂ molecules (0.74 Å long, with no other atom within 2.6 Å at rest), and the motion may be mostly theirs; a neutral molecule adds to D but carries no charge, so σ, which gives every H its nominal charge, isn't shown to be a conductivity.

